# Simulated properties of Ag4B2OF8, polymorph S2

The nominal charges in Ag4B2OF8 are Ag +1, B +3, O -2 and F -1. A structure search gave the polymorphs and their orderings their names. “The learned potential” is the interatomic potential of that search. Our DFT code, like VASP, is a plane-wave DFT code. These logs supplement a report on the compound, whose other calculations supply the inputs that aren't derived here.

S2, an ordered state, as relaxed in r²SCAN+rVV10 with no U, in fractional coordinates:
P21; a 8.787, b 7.318, c 12.493, α 90.0, β 110.0, γ 90.0
Ag 2a 0.303 0.506 0.175
Ag 2a 0.208 0.006 0.818
Ag 2a 0.302 0.952 0.173
Ag 2a 0.203 0.467 0.821
Ag 2a 0.000 0.482 0.499
Ag 2a 0.499 0.978 0.500
Ag 2a 0.827 0.232 0.600
Ag 2a 0.674 0.731 0.403
B 2a 0.606 0.228 0.347
B 2a 0.891 0.732 0.655
B 2a 0.466 0.233 0.006
B 2a 0.001 0.726 0.026
O 2a 0.908 0.732 0.546
O 2a 0.593 0.227 0.456
F 2a 0.043 0.737 0.745
F 2a 0.453 0.228 0.258
F 2a 0.480 0.233 0.897
F 2a 0.150 0.723 0.007
F 2a 0.309 0.571 0.671
F 2a 0.191 0.073 0.327
F 2a 0.379 0.077 0.017
F 2a 0.872 0.728 0.923
F 2a 0.377 0.389 0.015
F 2a 0.007 0.071 0.909
F 2a 0.311 0.887 0.670
F 2a 0.197 0.389 0.330
F 2a 0.093 0.237 0.688
F 2a 0.409 0.730 0.311
F 2a 0.002 0.381 0.908
F 2a 0.383 0.736 0.908
Ag has 2 to 7 O/F at 2.15–2.65 Å (uncounted ones from 2.66); B has 4 O/F at 1.39–1.43 Å.
By those neighbours, the Ag polyhedra share corners and edges with one another and form a three-dimensional network; no two B share an anion. All the bonds between cations and anions together form a three-dimensional network.

A calculation below may use another cell or other axes, or relax the structure again.

## Charges and bonding of Ag4B2OF8 in polymorph S2

It is one ordered structure, in space group P21.

Bader's analysis divides space at the surfaces across which the electron density has no gradient, so that each nucleus has a basin. The basins were found in the density of all electrons, rebuilt from the projector-augmented waves, with the weights of Yu and Trinkle in critic2. The smooth valence density was then added up in them, since a grid can't resolve the cusps at the nuclei.

The cell has 60 atoms, and these vectors in Å, which fix the axes x, y and z and all fractional coordinates: a₁ = (0.0000, -7.3183, 0.0000); a₂ = (-8.7865, 0.0000, 0.0722); a₃ = (4.4085, 0.0000, -11.7725). The density is that of r²SCAN+rVV10 in VASP at 600 eV, on a 3×2×2 mesh of k-points, and is tabulated on a grid of 108×128×180 points.

```
       N       E                     dE             d eps       ncg     rms          rms(c)
DAV:   1    -0.594135883342E+03   -0.59414E+03   -0.14391E+01  7568   0.169E+01    0.348E+00
DAV:   2    -0.593992601256E+03    0.14328E+00   -0.84838E-01  8552   0.576E+00    0.189E+00
DAV:   3    -0.593979812314E+03    0.12789E-01   -0.17647E-01  8296   0.179E+00    0.885E-01
DAV:   4    -0.593977633710E+03    0.21786E-02   -0.15496E-02  8280   0.724E-01    0.314E-01
DAV:   5    -0.593976806450E+03    0.82726E-03   -0.30614E-03  8568   0.275E-01    0.605E-02
DAV:   6    -0.593976865084E+03   -0.58634E-04   -0.62094E-04  7744   0.134E-01    0.374E-02
DAV:   7    -0.593976834674E+03    0.30410E-04   -0.40547E-05  4600   0.676E-02    0.107E-02
DAV:   8    -0.593976831109E+03    0.35650E-05   -0.14035E-04  5968   0.425E-02
   1 F= -.59397683E+03 E0= -.59397683E+03  d E =-.139740E-13
```

This is critic2's table, with the atoms in order of atomic number. Volumes are in bohr³, each of 0.14818 Å³. The last column has the valence electrons in each basin, and the columns cp, ncp and mult, which label the sites, aren't used. Nor are Pop and Lap, the sums of the whole density and its Laplacian, which the cusps spoil.

```
* Integrated atomic properties
# Integrable properties 1 to 4
# Id   cp   ncp   Name  Z   mult     Volume            Pop             Lap          electrons
  1    1    1      B    5   --   7.25794180E+00  2.50733244E+00 -1.36077049E+01  5.19849261E-01
  2    2    2      B    5   --   7.29609099E+00  2.53503563E+00  8.30563456E-01  5.20114934E-01
  3    3    3      B    5   --   6.91038128E+00  2.50336055E+00  3.45961679E-02  4.96170460E-01
  4    4    4      B    5   --   6.94895617E+00  2.48429605E+00  3.79309506E-01  4.97189881E-01
  5    5    2      B    5   --   7.29609099E+00  2.53503563E+00  8.30563456E-01  5.20114934E-01
  6    6    1      B    5   --   7.25794180E+00  2.50733244E+00 -1.36077049E+01  5.19849261E-01
  7    7    4      B    5   --   6.94895617E+00  2.48429605E+00  3.79309507E-01  4.97189881E-01
  8    8    3      B    5   --   6.91038128E+00  2.50336055E+00  3.45961679E-02  4.96170460E-01
  9    9    5      O    8   --   7.72914182E+01  9.31167905E+00 -5.34660292E-01  7.31973819E+00
  10   10   6      O    8   --   7.65076186E+01  9.28361526E+00  1.51185679E+01  7.32312649E+00
  11   11   6      O    8   --   7.65076186E+01  9.28361526E+00  1.51185679E+01  7.32312649E+00
  12   12   5      O    8   --   7.72914182E+01  9.31167905E+00 -5.34660292E-01  7.31973819E+00
  13   13   7      F    9   --   8.50675944E+01  9.81038176E+00  6.36507108E-01  7.83995906E+00
  14   14   8      F    9   --   8.26909917E+01  9.80634366E+00  1.67640337E+01  7.84236269E+00
  15   15   9      F    9   --   8.92846438E+01  9.81633265E+00 -2.64937594E+00  7.84936465E+00
  16   16   10     F    9   --   8.60724852E+01  9.84237487E+00  1.70874519E-01  7.83865735E+00
  17   17   11     F    9   --   8.60206433E+01  9.81665681E+00  3.09239403E+00  7.85721691E+00
  18   18   12     F    9   --   8.70507544E+01  9.85226671E+00 -1.65340634E+00  7.85785868E+00
  19   19   13     F    9   --   8.00661160E+01  9.79927726E+00 -1.06516086E+00  7.83701656E+00
  20   20   14     F    9   --   8.47495937E+01  9.79444401E+00 -9.77024035E-01  7.84113025E+00
  21   21   15     F    9   --   7.97441637E+01  9.90865145E+00 -2.76387025E+00  7.83589132E+00
  22   22   16     F    9   --   8.51535313E+01  9.78202177E+00  1.00012239E-01  7.84105205E+00
  23   23   17     F    9   --   8.57066646E+01  9.86217414E+00  4.45270164E+00  7.85814583E+00
  24   24   18     F    9   --   8.64863937E+01  9.92560599E+00  2.31286194E+00  7.85679461E+00
  25   25   19     F    9   --   8.43579948E+01  9.69890066E+00  3.90925595E+01  7.73792485E+00
  26   26   20     F    9   --   8.38082939E+01  9.72837289E+00  4.70163165E+00  7.73451467E+00
  27   27   21     F    9   --   8.46940085E+01  9.83863959E+00 -9.53641113E-01  7.84088976E+00
  28   28   22     F    9   --   8.29219411E+01  9.77503287E+00 -1.55448878E+00  7.83946663E+00
  29   29   8      F    9   --   8.26909917E+01  9.80634366E+00  1.67640337E+01  7.84236269E+00
  30   30   7      F    9   --   8.50675944E+01  9.81038176E+00  6.36507108E-01  7.83995906E+00
  31   31   10     F    9   --   8.60724852E+01  9.84237487E+00  1.70874519E-01  7.83865735E+00
  32   32   9      F    9   --   8.92846438E+01  9.81633265E+00 -2.64937594E+00  7.84936465E+00
  33   33   12     F    9   --   8.70507544E+01  9.85226671E+00 -1.65340634E+00  7.85785868E+00
  34   34   11     F    9   --   8.60206433E+01  9.81665681E+00  3.09239403E+00  7.85721691E+00
  35   35   14     F    9   --   8.47495937E+01  9.79444401E+00 -9.77024035E-01  7.84113025E+00
  36   36   13     F    9   --   8.00661160E+01  9.79927726E+00 -1.06516085E+00  7.83701656E+00
  37   37   16     F    9   --   8.51535313E+01  9.78202177E+00  1.00012242E-01  7.84105205E+00
  38   38   15     F    9   --   7.97441637E+01  9.90865145E+00 -2.76387025E+00  7.83589132E+00
  39   39   18     F    9   --   8.64863937E+01  9.92560599E+00  2.31286193E+00  7.85679461E+00
  40   40   17     F    9   --   8.57066646E+01  9.86217414E+00  4.45270165E+00  7.85814583E+00
  41   41   20     F    9   --   8.38082939E+01  9.72837289E+00  4.70163165E+00  7.73451467E+00
  42   42   19     F    9   --   8.43579948E+01  9.69890066E+00  3.90925595E+01  7.73792485E+00
  43   43   22     F    9   --   8.29219411E+01  9.77503287E+00 -1.55448878E+00  7.83946663E+00
  44   44   21     F    9   --   8.46940085E+01  9.83863959E+00 -9.53641103E-01  7.84088976E+00
  45   45   23     Ag   47  --   1.24765395E+02  4.43674699E+01 -2.08117681E+00  1.81776297E+01
  46   46   24     Ag   47  --   1.25312455E+02  4.47349773E+01  3.22069613E+00  1.81809454E+01
  47   47   25     Ag   47  --   1.24639667E+02  4.45919957E+01  3.83078792E-01  1.81764630E+01
  48   48   26     Ag   47  --   1.24691022E+02  4.46706715E+01  4.63758048E+00  1.81776846E+01
  49   49   27     Ag   47  --   1.27916674E+02  7.66849097E+01 -1.78494766E+01  1.83434570E+01
  50   50   28     Ag   47  --   1.26972283E+02  4.50469493E+01  1.81666269E+01  1.83400073E+01
  51   51   29     Ag   47  --   1.29014739E+02  9.60524275E+01 -6.84378972E+01  1.83078508E+01
  52   52   30     Ag   47  --   1.26985664E+02  4.48685790E+01  3.32875247E-02  1.83115323E+01
  53   53   24     Ag   47  --   1.25312455E+02  4.47349773E+01  3.22069613E+00  1.81809454E+01
  54   54   23     Ag   47  --   1.24765395E+02  4.43674699E+01 -2.08117681E+00  1.81776297E+01
  55   55   26     Ag   47  --   1.24691022E+02  4.46706715E+01  4.63758047E+00  1.81776846E+01
  56   56   25     Ag   47  --   1.24639667E+02  4.45919957E+01  3.83078793E-01  1.81764630E+01
  57   57   28     Ag   47  --   1.26972283E+02  4.50469493E+01  1.81666269E+01  1.83400073E+01
  58   58   27     Ag   47  --   1.27916674E+02  7.66849097E+01 -1.78494766E+01  1.83434570E+01
  59   59   30     Ag   47  --   1.26985664E+02  4.48685790E+01  3.32875246E-02  1.83115323E+01
  60   60   29     Ag   47  --   1.29014739E+02  9.60524275E+01 -6.84378972E+01  1.83078508E+01
------------------------------------------------------------------------------------------------
  Sum                            5.09277224E+03  1.25340155E+03 -4.22630819E-11  5.76000010E+02
```

critic2 took 9.7 s, reading the grids included, with 16 threads (Intel(R) Xeon(R) Processor).

The basins hold 576.000 of the cell's 576 valence electrons, and fill 754.67 of its 754.67 Å³. An atom's charge is the valence count that the calculation gives it, less the electrons N in its basin. Its radius is that of a sphere of the basin's volume.

| Site | Atoms | Fractional position | Valence | N | Charge (e) | Volume (Å³) | Radius (Å) |
| --- | --- | --- | --- | --- | --- | --- | --- |
| Ag1 | 2 | 0.506 0.873 0.175 | 19 | 18.178 | +0.822 | 18.49 | 1.64 |
| Ag2 | 2 | 0.006 0.610 0.818 | 19 | 18.181 | +0.819 | 18.57 | 1.64 |
| Ag3 | 2 | 0.952 0.871 0.173 | 19 | 18.177 | +0.823 | 18.47 | 1.64 |
| Ag4 | 2 | 0.467 0.618 0.821 | 19 | 18.178 | +0.822 | 18.48 | 1.64 |
| Ag5 | 2 | 0.482 0.500 0.499 | 19 | 18.343 | +0.657 | 18.96 | 1.65 |
| Ag6 | 2 | 0.978 0.001 0.500 | 19 | 18.340 | +0.660 | 18.82 | 1.65 |
| Ag7 | 2 | 0.232 0.773 0.600 | 19 | 18.308 | +0.692 | 19.12 | 1.66 |
| Ag8 | 2 | 0.731 0.728 0.403 | 19 | 18.311 | +0.689 | 18.82 | 1.65 |
| B1 | 2 | 0.228 0.741 0.347 | 3 | 0.520 | +2.480 | 1.08 | 0.64 |
| B2 | 2 | 0.732 0.765 0.655 | 3 | 0.520 | +2.480 | 1.08 | 0.64 |
| B3 | 2 | 0.233 0.540 0.006 | 3 | 0.496 | +2.504 | 1.02 | 0.63 |
| B4 | 2 | 0.726 0.024 0.026 | 3 | 0.497 | +2.503 | 1.03 | 0.63 |
| O1 | 2 | 0.732 0.639 0.546 | 6 | 7.320 | -1.320 | 11.45 | 1.40 |
| O2 | 2 | 0.227 0.863 0.456 | 6 | 7.323 | -1.323 | 11.34 | 1.39 |
| F1 | 2 | 0.737 0.702 0.745 | 7 | 7.840 | -0.840 | 12.61 | 1.44 |
| F2 | 2 | 0.228 0.805 0.258 | 7 | 7.842 | -0.842 | 12.25 | 1.43 |
| F3 | 2 | 0.233 0.417 0.897 | 7 | 7.849 | -0.849 | 13.23 | 1.47 |
| F4 | 2 | 0.723 0.857 0.007 | 7 | 7.839 | -0.839 | 12.75 | 1.45 |
| F5 | 2 | 0.571 0.362 0.671 | 7 | 7.857 | -0.857 | 12.75 | 1.45 |
| F6 | 2 | 0.073 0.136 0.327 | 7 | 7.858 | -0.858 | 12.90 | 1.45 |
| F7 | 2 | 0.077 0.637 0.017 | 7 | 7.837 | -0.837 | 11.86 | 1.41 |
| F8 | 2 | 0.728 0.051 0.923 | 7 | 7.841 | -0.841 | 12.56 | 1.44 |
| F9 | 2 | 0.389 0.638 0.015 | 7 | 7.836 | -0.836 | 11.82 | 1.41 |
| F10 | 2 | 0.071 0.902 0.909 | 7 | 7.841 | -0.841 | 12.62 | 1.44 |
| F11 | 2 | 0.887 0.359 0.670 | 7 | 7.858 | -0.858 | 12.70 | 1.45 |
| F12 | 2 | 0.389 0.133 0.330 | 7 | 7.857 | -0.857 | 12.82 | 1.45 |
| F13 | 2 | 0.237 0.595 0.688 | 7 | 7.738 | -0.738 | 12.50 | 1.44 |
| F14 | 2 | 0.730 0.903 0.311 | 7 | 7.734 | -0.734 | 12.42 | 1.44 |
| F15 | 2 | 0.381 0.906 0.908 | 7 | 7.841 | -0.841 | 12.55 | 1.44 |
| F16 | 2 | 0.736 0.525 0.908 | 7 | 7.840 | -0.840 | 12.29 | 1.43 |

For an error bar the charges were found again in r²SCAN with lighter settings: 500 eV, a 2×2×1 mesh, a grid of 90×108×150 points and no rVV10.

```
* Integrated atomic properties
# Integrable properties 1 to 4
# Id   cp   ncp   Name  Z   mult     Volume            Pop             Lap          electrons
  1    1    1      B    5   --   7.37127708E+00  2.52475608E+00 -1.81671290E+00  5.29079607E-01
  2    2    2      B    5   --   7.40121887E+00  2.51863000E+00  3.41164515E-01  5.28688833E-01
  3    3    3      B    5   --   7.01407695E+00  2.51042625E+00 -3.98797851E-01  5.04701979E-01
  4    4    4      B    5   --   7.05919178E+00  2.49370350E+00 -4.70668981E-01  5.06029158E-01
  5    5    2      B    5   --   7.40121887E+00  2.51863000E+00  3.41164515E-01  5.28688833E-01
  6    6    1      B    5   --   7.37127708E+00  2.52475608E+00 -1.81671290E+00  5.29079607E-01
  7    7    4      B    5   --   7.05919178E+00  2.49370350E+00 -4.70668981E-01  5.06029158E-01
  8    8    3      B    5   --   7.01407695E+00  2.51042625E+00 -3.98797851E-01  5.04701979E-01
  9    9    5      O    8   --   7.72820896E+01  9.68786241E+00 -1.74948398E+00  7.31979673E+00
  10   10   6      O    8   --   7.64528826E+01  9.24760441E+00  5.80464038E-01  7.32234983E+00
  11   11   6      O    8   --   7.64528826E+01  9.24760441E+00  5.80464037E-01  7.32234983E+00
  12   12   5      O    8   --   7.72820896E+01  9.68786241E+00 -1.74948398E+00  7.31979673E+00
  13   13   7      F    9   --   8.51118173E+01  9.89350916E+00 -7.94950599E-01  7.83972866E+00
  14   14   8      F    9   --   8.28516218E+01  9.74541300E+00  1.12302395E+00  7.84201473E+00
  15   15   9      F    9   --   8.92000939E+01  9.83540533E+00  1.99868898E+00  7.84576231E+00
  16   16   10     F    9   --   8.60094048E+01  9.85457665E+00  3.93986311E-03  7.83606699E+00
  17   17   11     F    9   --   8.59397635E+01  9.76857882E+00 -1.55560201E+00  7.85484006E+00
  18   18   12     F    9   --   8.69619925E+01  9.78295174E+00  3.52795160E+00  7.85504794E+00
  19   19   13     F    9   --   8.00031903E+01  9.81177764E+00  1.74997998E+00  7.83558361E+00
  20   20   14     F    9   --   8.45492763E+01  9.69286810E+00  3.91817430E-01  7.83760755E+00
  21   21   15     F    9   --   7.96951444E+01  9.92825402E+00  2.87082213E+00  7.83449008E+00
  22   22   16     F    9   --   8.51255950E+01  9.70533946E+00 -6.56473279E+00  7.83869711E+00
  23   23   17     F    9   --   8.56395368E+01  9.81826350E+00 -7.61952509E-01  7.85541676E+00
  24   24   18     F    9   --   8.63576526E+01  9.82869379E+00 -5.72104009E+00  7.85360406E+00
  25   25   19     F    9   --   8.42369761E+01  9.75870811E+00  1.42000387E+00  7.73943304E+00
  26   26   20     F    9   --   8.36726662E+01  9.63272049E+00 -1.54880173E+00  7.73621997E+00
  27   27   21     F    9   --   8.46650226E+01  9.85189488E+00 -6.63459535E+00  7.83874567E+00
  28   28   22     F    9   --   8.27457599E+01  9.80273313E+00  8.06035906E-02  7.83612403E+00
  29   29   8      F    9   --   8.28516218E+01  9.74541300E+00  1.12302395E+00  7.84201473E+00
  30   30   7      F    9   --   8.51118173E+01  9.89350916E+00 -7.94950599E-01  7.83972866E+00
  31   31   10     F    9   --   8.60094048E+01  9.85457665E+00  3.93986311E-03  7.83606699E+00
  32   32   9      F    9   --   8.92000939E+01  9.83540533E+00  1.99868898E+00  7.84576231E+00
  33   33   12     F    9   --   8.69619925E+01  9.78295174E+00  3.52795160E+00  7.85504794E+00
  34   34   11     F    9   --   8.59397635E+01  9.76857882E+00 -1.55560201E+00  7.85484006E+00
  35   35   14     F    9   --   8.45492763E+01  9.69286810E+00  3.91817430E-01  7.83760755E+00
  36   36   13     F    9   --   8.00031903E+01  9.81177764E+00  1.74997998E+00  7.83558361E+00
  37   37   16     F    9   --   8.51255950E+01  9.70533946E+00 -6.56473279E+00  7.83869711E+00
  38   38   15     F    9   --   7.96951444E+01  9.92825402E+00  2.87082213E+00  7.83449008E+00
  39   39   18     F    9   --   8.63576526E+01  9.82869379E+00 -5.72104010E+00  7.85360406E+00
  40   40   17     F    9   --   8.56395368E+01  9.81826350E+00 -7.61952509E-01  7.85541676E+00
  41   41   20     F    9   --   8.36726662E+01  9.63272049E+00 -1.54880173E+00  7.73621997E+00
  42   42   19     F    9   --   8.42369761E+01  9.75870811E+00  1.42000387E+00  7.73943304E+00
  43   43   22     F    9   --   8.27457599E+01  9.80273313E+00  8.06035906E-02  7.83612403E+00
  44   44   21     F    9   --   8.46650226E+01  9.85189488E+00 -6.63459535E+00  7.83874567E+00
  45   45   23     Ag   47  --   1.25042518E+02  4.40807536E+01  7.21534392E+00  1.81787407E+01
  46   46   24     Ag   47  --   1.25399351E+02  4.42629197E+01 -3.15609971E+00  1.81800020E+01
  47   47   25     Ag   47  --   1.24910574E+02  4.58168714E+01  8.91222853E+00  1.81776577E+01
  48   48   26     Ag   47  --   1.24743465E+02  4.52979800E+01 -1.86611890E+00  1.81764967E+01
  49   49   27     Ag   47  --   1.27797145E+02  4.51934167E+01 -2.07933627E+01  1.83413081E+01
  50   50   28     Ag   47  --   1.26830445E+02  7.80494884E+01  2.10233011E+01  1.83378930E+01
  51   51   29     Ag   47  --   1.29207504E+02  4.49734000E+01 -7.87852538E+00  1.83071997E+01
  52   52   30     Ag   47  --   1.27108865E+02  4.41835634E+01  1.04721119E+01  1.83106795E+01
  53   53   24     Ag   47  --   1.25399351E+02  4.42629197E+01 -3.15609971E+00  1.81800020E+01
  54   54   23     Ag   47  --   1.25042518E+02  4.40807536E+01  7.21534392E+00  1.81787407E+01
  55   55   26     Ag   47  --   1.24743465E+02  4.52979800E+01 -1.86611890E+00  1.81764967E+01
  56   56   25     Ag   47  --   1.24910574E+02  4.58168714E+01  8.91222854E+00  1.81776577E+01
  57   57   28     Ag   47  --   1.26830445E+02  7.80494884E+01  2.10233011E+01  1.83378930E+01
  58   58   27     Ag   47  --   1.27797145E+02  4.51934167E+01 -2.07933627E+01  1.83413081E+01
  59   59   30     Ag   47  --   1.27108865E+02  4.41835634E+01  1.04721119E+01  1.83106795E+01
  60   60   29     Ag   47  --   1.29207504E+02  4.49734000E+01 -7.87852538E+00  1.83071997E+01
------------------------------------------------------------------------------------------------
  Sum                            5.09277224E+03  1.15510613E+03 -2.36024533E-11  5.76000012E+02
```

critic2 took 4.7 s, reading the grids included, with 16 threads (AMD EPYC).

Then they were found with those settings in the hybrid HSE06.

```
       N       E                     dE             d eps       ncg     rms          rms(c)
DAV:   1    -0.293691180655E+03   -0.29369E+03   -0.51155E+00  3276   0.101E+01    0.154E+00
DAV:   2    -0.293757702967E+03   -0.66522E-01   -0.54086E-01  3864   0.374E+00    0.124E+00
DAV:   3    -0.293741280700E+03    0.16422E-01   -0.60356E-02  3432   0.119E+00    0.799E-01
DAV:   4    -0.293734107823E+03    0.71729E-02   -0.15109E-02  2608   0.621E-01    0.532E-01
DAV:   5    -0.293731662866E+03    0.24450E-02   -0.53130E-03  1664   0.289E-01    0.386E-01
DAV:   6    -0.293730765213E+03    0.89765E-03   -0.28302E-03  1400   0.194E-01    0.287E-01
DAV:   7    -0.293730435476E+03    0.32974E-03   -0.15183E-03  1308   0.210E-01    0.218E-01
DAV:   8    -0.293730354782E+03    0.80695E-04   -0.14625E-03  1284   0.183E-01    0.163E-01
DAV:   9    -0.293730408315E+03   -0.53534E-04   -0.11461E-03  1252   0.174E-01    0.124E-01
DAV:  10    -0.293730493042E+03   -0.84726E-04   -0.92606E-04  1236   0.157E-01    0.930E-02
DAV:  11    -0.293730585719E+03   -0.92678E-04   -0.71634E-04  1232   0.133E-01    0.717E-02
DAV:  12    -0.293730659568E+03   -0.73848E-04   -0.51405E-04  1224   0.123E-01    0.545E-02
DAV:  13    -0.293730718239E+03   -0.58672E-04   -0.37673E-04  1224   0.945E-02    0.427E-02
DAV:  14    -0.293730758602E+03   -0.40363E-04   -0.25508E-04  1216   0.891E-02
   1 F= -.29373076E+03 E0= -.29373076E+03  d E =-.201899E-46
```

```
* Integrated atomic properties
# Integrable properties 1 to 4
# Id   cp   ncp   Name  Z   mult     Volume            Pop             Lap          electrons
  1    1    1      B    5   --   7.57314869E+00  2.54301965E+00 -1.81296393E+00  5.47297398E-01
  2    2    2      B    5   --   7.60468685E+00  2.53696542E+00  3.49494006E-01  5.46976707E-01
  3    3    3      B    5   --   7.20530400E+00  2.52821843E+00 -4.07541319E-01  5.22385414E-01
  4    4    4      B    5   --   7.25225996E+00  2.51145891E+00 -4.79497516E-01  5.23671676E-01
  5    5    2      B    5   --   7.60468681E+00  2.53696541E+00  3.49493984E-01  5.46976703E-01
  6    6    1      B    5   --   7.57314872E+00  2.54301965E+00 -1.81296389E+00  5.47297401E-01
  7    7    4      B    5   --   7.25225996E+00  2.51145891E+00 -4.79497510E-01  5.23671678E-01
  8    8    3      B    5   --   7.20530397E+00  2.52821843E+00 -4.07541332E-01  5.22385411E-01
  9    9    5      O    8   --   7.76524834E+01  9.69692600E+00 -2.21974694E+00  7.32890460E+00
  10   10   6      O    8   --   7.68019113E+01  9.25627704E+00  7.35130771E-01  7.33084247E+00
  11   11   6      O    8   --   7.68019113E+01  9.25627704E+00  7.35130274E-01  7.33084247E+00
  12   12   5      O    8   --   7.76524834E+01  9.69692600E+00 -2.21974720E+00  7.32890459E+00
  13   13   7      F    9   --   8.52729014E+01  9.89431757E+00 -4.21909999E-01  7.84042420E+00
  14   14   8      F    9   --   8.30180297E+01  9.74608049E+00  1.09138126E+00  7.84256604E+00
  15   15   9      F    9   --   8.96997014E+01  9.83567849E+00  1.94234915E+00  7.84595669E+00
  16   16   10     F    9   --   8.62713640E+01  9.85529633E+00  4.91028403E-02  7.83635904E+00
  17   17   11     F    9   --   8.63832333E+01  9.77013119E+00 -2.63885463E+00  7.85651489E+00
  18   18   12     F    9   --   8.73757616E+01  9.78460608E+00  1.60892972E+00  7.85675400E+00
  19   19   13     F    9   --   8.01534429E+01  9.81154967E+00  1.72906611E+00  7.83500937E+00
  20   20   14     F    9   --   8.46552887E+01  9.69211355E+00  3.84707980E-01  7.83635732E+00
  21   21   15     F    9   --   7.98415004E+01  9.92806686E+00  2.84672315E+00  7.83400184E+00
  22   22   16     F    9   --   8.53904009E+01  9.70531674E+00 -6.89503358E+00  7.83832078E+00
  23   23   17     F    9   --   8.60886485E+01  9.81979839E+00 -1.35919740E+00  7.85710144E+00
  24   24   18     F    9   --   8.67586680E+01  9.83037501E+00 -7.11977084E+00  7.85535798E+00
  25   25   19     F    9   --   8.48443983E+01  9.77544904E+00  1.31776933E+00  7.75609750E+00
  26   26   20     F    9   --   8.42682337E+01  9.64956922E+00 -1.56140891E+00  7.75292140E+00
  27   27   21     F    9   --   8.49343195E+01  9.85185441E+00 -6.61127895E+00  7.83840902E+00
  28   28   22     F    9   --   8.28395835E+01  9.80189738E+00  1.37389212E-01  7.83496668E+00
  29   29   8      F    9   --   8.30180292E+01  9.74608050E+00  1.09138127E+00  7.84256601E+00
  30   30   7      F    9   --   8.52729025E+01  9.89431754E+00 -4.21909729E-01  7.84042425E+00
  31   31   10     F    9   --   8.62713640E+01  9.85529630E+00  4.91032024E-02  7.83635904E+00
  32   32   9      F    9   --   8.96997013E+01  9.83567849E+00  1.94234883E+00  7.84595670E+00
  33   33   12     F    9   --   8.73757607E+01  9.78460609E+00  1.60893610E+00  7.85675397E+00
  34   34   11     F    9   --   8.63832338E+01  9.77013118E+00 -2.63885523E+00  7.85651490E+00
  35   35   14     F    9   --   8.46552884E+01  9.69211354E+00  3.84708096E-01  7.83635733E+00
  36   36   13     F    9   --   8.01534430E+01  9.81154966E+00  1.72906642E+00  7.83500937E+00
  37   37   16     F    9   --   8.53904014E+01  9.70531673E+00 -6.89503289E+00  7.83832081E+00
  38   38   15     F    9   --   7.98415009E+01  9.92806686E+00  2.84672297E+00  7.83400185E+00
  39   39   18     F    9   --   8.67586672E+01  9.83037502E+00 -7.11976980E+00  7.85535795E+00
  40   40   17     F    9   --   8.60886488E+01  9.81979838E+00 -1.35919713E+00  7.85710148E+00
  41   41   20     F    9   --   8.42682329E+01  9.64956924E+00 -1.56140887E+00  7.75292139E+00
  42   42   19     F    9   --   8.48443992E+01  9.77544903E+00  1.31776901E+00  7.75609754E+00
  43   43   22     F    9   --   8.28395837E+01  9.80189737E+00  1.37389102E-01  7.83496669E+00
  44   44   21     F    9   --   8.49343200E+01  9.85185440E+00 -6.61127888E+00  7.83840905E+00
  45   45   23     Ag   47  --   1.24149890E+02  4.40633371E+01  7.61954227E+00  1.81615411E+01
  46   46   24     Ag   47  --   1.24509857E+02  4.42460935E+01 -2.75934570E+00  1.81634193E+01
  47   47   25     Ag   47  --   1.24017009E+02  4.57997180E+01  9.77905985E+00  1.81605905E+01
  48   48   26     Ag   47  --   1.23855133E+02  4.52816309E+01 -9.96006476E-01  1.81602323E+01
  49   49   27     Ag   47  --   1.27150442E+02  4.51809197E+01 -1.93521404E+01  1.83292093E+01
  50   50   28     Ag   47  --   1.26196876E+02  7.80377910E+01  2.18814343E+01  1.83265554E+01
  51   51   29     Ag   47  --   1.28364859E+02  4.49544405E+01 -6.84963158E+00  1.82888367E+01
  52   52   30     Ag   47  --   1.26256782E+02  4.41646537E+01  1.00122509E+01  1.82924249E+01
  53   53   24     Ag   47  --   1.24509859E+02  4.42460933E+01 -2.75934633E+00  1.81634194E+01
  54   54   23     Ag   47  --   1.24149889E+02  4.40633369E+01  7.61954269E+00  1.81615410E+01
  55   55   26     Ag   47  --   1.23855134E+02  4.52816309E+01 -9.96005828E-01  1.81602324E+01
  56   56   25     Ag   47  --   1.24017009E+02  4.57997182E+01  9.77905965E+00  1.81605904E+01
  57   57   28     Ag   47  --   1.26196876E+02  7.80377910E+01  2.18814213E+01  1.83265554E+01
  58   58   27     Ag   47  --   1.27150441E+02  4.51809195E+01 -1.93521450E+01  1.83292093E+01
  59   59   30     Ag   47  --   1.26256782E+02  4.41646537E+01  1.00122548E+01  1.82924249E+01
  60   60   29     Ag   47  --   1.28364859E+02  4.49544404E+01 -6.84963077E+00  1.82888367E+01
------------------------------------------------------------------------------------------------
  Sum                            5.09277224E+03  1.15510710E+03  1.09867671E-11  5.76000012E+02
```

The error bar is the root of the sum of the squares of the two changes in each element's mean. It covers the settings and the choice between these two functionals, and not the choice of how to divide space.

| Element | First run (e) | Lighter settings (e) | HSE06 (e) | ± |
| --- | --- | --- | --- | --- |
| Ag | +0.748 | +0.749 | +0.765 | 0.016 |
| B | +2.492 | +2.483 | +2.465 | 0.020 |
| O | -1.321 | -1.321 | -1.330 | 0.009 |
| F | -0.832 | -0.830 | -0.832 | 0.003 |

Hirshfeld's rule divides space otherwise. It shares the density at each point among the atoms in proportion to their free, neutral densities, and usually gives smaller charges. Here it was applied to the smooth valence density of the first run.

```
* Integrated atomic properties
# Integrable properties 1 to 4
# Id   cp   ncp   Name  Z   mult     Volume            Pop             Lap          electrons
  1    1    1      B    5   --   6.71457644E+01  4.77692018E+00  6.38412966E+00  2.81073699E+00
  2    2    2      B    5   --   6.85054087E+01  4.80369685E+00  6.41515652E+00  2.80992812E+00
  3    3    3      B    5   --   6.74935948E+01  4.75557868E+00  7.09724810E+00  2.77123320E+00
  4    4    4      B    5   --   6.88507036E+01  4.74013454E+00  7.08086194E+00  2.77580487E+00
  5    5    2      B    5   --   6.85054087E+01  4.80369685E+00  6.41515652E+00  2.80992812E+00
  6    6    1      B    5   --   6.71457644E+01  4.77692018E+00  6.38412966E+00  2.81073699E+00
  7    7    4      B    5   --   6.88507036E+01  4.74013454E+00  7.08086194E+00  2.77580487E+00
  8    8    3      B    5   --   6.74935948E+01  4.75557868E+00  7.09724810E+00  2.77123320E+00
  9    9    5      O    8   --   5.14837412E+01  8.29871759E+00 -2.15931192E+00  6.30117039E+00
  10   10   6      O    8   --   5.10642628E+01  8.26601135E+00 -2.15888980E+00  6.29973649E+00
  11   11   6      O    8   --   5.10642628E+01  8.26601135E+00 -2.15888980E+00  6.29973649E+00
  12   12   5      O    8   --   5.14837412E+01  8.29871759E+00 -2.15931192E+00  6.30117039E+00
  13   13   7      F    9   --   5.94261912E+01  9.12482241E+00 -2.40021402E+00  7.14937899E+00
  14   14   8      F    9   --   5.80374692E+01  9.11814373E+00 -2.39440276E+00  7.14910077E+00
  15   15   9      F    9   --   6.27713306E+01  9.13164170E+00 -2.33020515E+00  7.15918021E+00
  16   16   10     F    9   --   6.20434663E+01  9.16364480E+00 -2.29509064E+00  7.15427834E+00
  17   17   11     F    9   --   5.93230082E+01  9.12231367E+00 -2.42821688E+00  7.15796452E+00
  18   18   12     F    9   --   6.04214216E+01  9.16218233E+00 -2.39857134E+00  7.16281617E+00
  19   19   13     F    9   --   5.70120880E+01  9.10898068E+00 -2.39315645E+00  7.14119507E+00
  20   20   14     F    9   --   6.04371712E+01  9.10751022E+00 -2.33274152E+00  7.14816338E+00
  21   21   15     F    9   --   5.67784611E+01  9.21824782E+00 -2.41046672E+00  7.14001541E+00
  22   22   16     F    9   --   5.98740143E+01  9.09609362E+00 -2.36261814E+00  7.14971571E+00
  23   23   17     F    9   --   5.91651764E+01  9.16786128E+00 -2.43477431E+00  7.15894602E+00
  24   24   18     F    9   --   6.00132421E+01  9.23553071E+00 -2.41474696E+00  7.16180507E+00
  25   25   19     F    9   --   5.94588927E+01  9.24369749E+00 -1.79906619E+00  7.28263631E+00
  26   26   20     F    9   --   5.93088720E+01  9.27399313E+00 -1.80596003E+00  7.28004334E+00
  27   27   21     F    9   --   5.94379733E+01  9.15186232E+00 -2.37585852E+00  7.14875172E+00
  28   28   22     F    9   --   5.89109457E+01  9.08240174E+00 -2.36525375E+00  7.14079928E+00
  29   29   8      F    9   --   5.80374692E+01  9.11814373E+00 -2.39440276E+00  7.14910077E+00
  30   30   7      F    9   --   5.94261912E+01  9.12482241E+00 -2.40021402E+00  7.14937899E+00
  31   31   10     F    9   --   6.20434663E+01  9.16364480E+00 -2.29509064E+00  7.15427834E+00
  32   32   9      F    9   --   6.27713306E+01  9.13164170E+00 -2.33020515E+00  7.15918021E+00
  33   33   12     F    9   --   6.04214216E+01  9.16218233E+00 -2.39857134E+00  7.16281617E+00
  34   34   11     F    9   --   5.93230082E+01  9.12231367E+00 -2.42821688E+00  7.15796452E+00
  35   35   14     F    9   --   6.04371712E+01  9.10751022E+00 -2.33274152E+00  7.14816338E+00
  36   36   13     F    9   --   5.70120880E+01  9.10898068E+00 -2.39315645E+00  7.14119507E+00
  37   37   16     F    9   --   5.98740143E+01  9.09609362E+00 -2.36261814E+00  7.14971571E+00
  38   38   15     F    9   --   5.67784611E+01  9.21824782E+00 -2.41046672E+00  7.14001541E+00
  39   39   18     F    9   --   6.00132421E+01  9.23553071E+00 -2.41474696E+00  7.16180507E+00
  40   40   17     F    9   --   5.91651764E+01  9.16786128E+00 -2.43477431E+00  7.15894602E+00
  41   41   20     F    9   --   5.93088720E+01  9.27399313E+00 -1.80596003E+00  7.28004334E+00
  42   42   19     F    9   --   5.94588927E+01  9.24369749E+00 -1.79906619E+00  7.28263631E+00
  43   43   22     F    9   --   5.89109457E+01  9.08240174E+00 -2.36525375E+00  7.14079928E+00
  44   44   21     F    9   --   5.94379733E+01  9.15186232E+00 -2.37585852E+00  7.14875172E+00
  45   45   23     Ag   47  --   1.57769326E+02  4.48557337E+01  2.20762067E+00  1.86656715E+01
  46   46   24     Ag   47  --   1.58791623E+02  4.52240506E+01  2.19370140E+00  1.86698205E+01
  47   47   25     Ag   47  --   1.57988838E+02  4.50814321E+01  2.21312303E+00  1.86656804E+01
  48   48   26     Ag   47  --   1.58429632E+02  4.51631087E+01  2.21750258E+00  1.86699202E+01
  49   49   27     Ag   47  --   1.44306631E+02  7.70647542E+01  1.21068987E+00  1.87229929E+01
  50   50   28     Ag   47  --   1.43359869E+02  4.54293986E+01  1.25840275E+00  1.87221401E+01
  51   51   29     Ag   47  --   1.50469286E+02  9.64578319E+01  1.45716045E+00  1.87131033E+01
  52   52   30     Ag   47  --   1.48307715E+02  4.52744792E+01  1.52394808E+00  1.87172758E+01
  53   53   24     Ag   47  --   1.58791623E+02  4.52240506E+01  2.19370140E+00  1.86698205E+01
  54   54   23     Ag   47  --   1.57769326E+02  4.48557337E+01  2.20762067E+00  1.86656715E+01
  55   55   26     Ag   47  --   1.58429632E+02  4.51631087E+01  2.21750258E+00  1.86699202E+01
  56   56   25     Ag   47  --   1.57988838E+02  4.50814321E+01  2.21312303E+00  1.86656804E+01
  57   57   28     Ag   47  --   1.43359869E+02  4.54293986E+01  1.25840275E+00  1.87221401E+01
  58   58   27     Ag   47  --   1.44306631E+02  7.70647542E+01  1.21068987E+00  1.87229929E+01
  59   59   30     Ag   47  --   1.48307715E+02  4.52744792E+01  1.52394808E+00  1.87172758E+01
  60   60   29     Ag   47  --   1.50469286E+02  9.64578319E+01  1.45716046E+00  1.87131033E+01
------------------------------------------------------------------------------------------------
  Sum                            5.09277224E+03  1.25340155E+03  3.66746766E-09  5.76000010E+02
```

critic2 took 22.5 s, reading the grids included, with 16 threads (Intel(R) Xeon(R) Processor).

| Element | Valence | Mean N | Hirshfeld charge (e) | Bader charge (e) |
| --- | --- | --- | --- | --- |
| Ag | 19 | 18.693 | +0.307 | +0.748 |
| B | 3 | 2.792 | +0.208 | +2.492 |
| O | 6 | 6.300 | -0.300 | -1.321 |
| F | 7 | 7.168 | -0.168 | -0.832 |

The nominal charges are oxidation states that were assumed with the composition, and not calculated, so they need not be this structure's. Against them the mean Bader charges are Ag +0.75 for +1 (75%), B +2.49 for +3 (83%), O -1.32 for -2 (66%) and F -0.83 for -1 (83%).

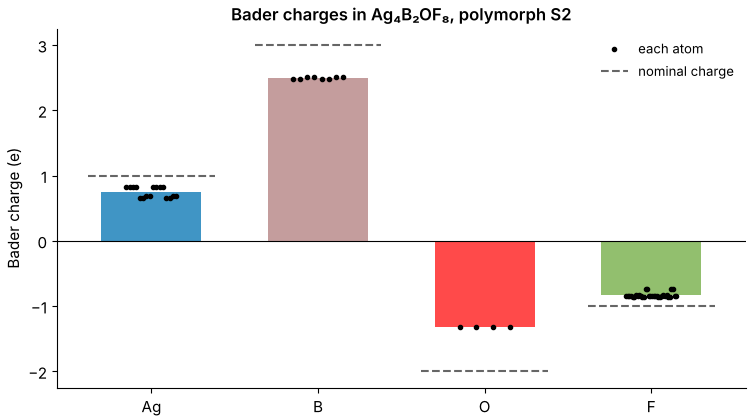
The Bader charge of each atom (dots) and each element's mean (bars), with the assumed nominal charges (dashed).

Neighbours are pairs with no third atom in the sphere that they span, and within 1.2 times either atom's nearest distance, with each distance scaled by the two covalent radii. A contact with under a fifth of the density of the densest one between the same elements is left out, as is one whose line dips twice. Along each pair's straight line the density of all electrons was interpolated, and its least value found. That lies close to the bond critical point of an unbent bond. It is low where closed shells touch, and higher where electrons are shared. Its place divides the distance into two radii.

| Pair | Distance (Å) | In the cell | Least density (e/Å³) | First radius (Å) | Second radius (Å) |
| --- | --- | --- | --- | --- | --- |
| B1–O2 | 1.409 | 2 | 1.327 | 0.46 | 0.94 |
| B2–O1 | 1.416 | 2 | 1.303 | 0.47 | 0.95 |
| B3–F16 | 1.389 | 2 | 1.184 | 0.46 | 0.93 |
| B4–F8 | 1.389 | 2 | 1.186 | 0.46 | 0.93 |
| B4–F4 | 1.402 | 2 | 1.151 | 0.46 | 0.94 |
| B3–F3 | 1.406 | 2 | 1.136 | 0.46 | 0.94 |
| B3–F7 | 1.407 | 2 | 1.123 | 0.46 | 0.94 |
| B3–F9 | 1.409 | 2 | 1.117 | 0.46 | 0.94 |
| B4–F10 | 1.411 | 2 | 1.115 | 0.47 | 0.95 |
| B4–F15 | 1.413 | 2 | 1.108 | 0.47 | 0.95 |
| B1–F2 | 1.426 | 2 | 1.058 | 0.47 | 0.96 |
| B2–F6 | 1.426 | 2 | 1.060 | 0.47 | 0.96 |
| B1–F5 | 1.428 | 2 | 1.049 | 0.47 | 0.96 |
| B2–F1 | 1.428 | 2 | 1.049 | 0.47 | 0.96 |
| B2–F12 | 1.428 | 2 | 1.053 | 0.47 | 0.96 |
| B1–F11 | 1.429 | 2 | 1.045 | 0.47 | 0.96 |
| Ag6–O2 | 2.147 | 2 | 0.525 | 1.12 | 1.03 |
| Ag6–O2 | 2.151 | 2 | 0.521 | 1.12 | 1.03 |
| Ag5–O1 | 2.160 | 4 | 0.511 | 1.12 | 1.04 |
| Ag8–O1 | 2.216 | 2 | 0.453 | 1.15 | 1.06 |
| Ag7–O2 | 2.220 | 2 | 0.447 | 1.15 | 1.07 |
| Ag7–F13 | 2.213 | 2 | 0.396 | 1.17 | 1.04 |
| Ag8–F14 | 2.219 | 2 | 0.390 | 1.18 | 1.04 |
| Ag1–F14 | 2.316 | 2 | 0.314 | 1.23 | 1.09 |
| Ag3–F14 | 2.317 | 2 | 0.314 | 1.23 | 1.09 |
| Ag2–F13 | 2.324 | 2 | 0.309 | 1.23 | 1.09 |
| Ag4–F13 | 2.336 | 2 | 0.301 | 1.24 | 1.10 |
| Ag4–F1 | 2.420 | 2 | 0.237 | 1.28 | 1.14 |
| Ag2–F1 | 2.427 | 2 | 0.233 | 1.29 | 1.14 |
| Ag3–F2 | 2.445 | 2 | 0.223 | 1.30 | 1.15 |
| Ag1–F2 | 2.447 | 2 | 0.222 | 1.30 | 1.15 |
| Ag4–F9 | 2.449 | 2 | 0.224 | 1.30 | 1.15 |
| Ag4–F15 | 2.452 | 2 | 0.219 | 1.30 | 1.15 |
| Ag2–F10 | 2.454 | 2 | 0.218 | 1.30 | 1.15 |
| Ag1–F9 | 2.458 | 2 | 0.211 | 1.30 | 1.16 |
| Ag3–F7 | 2.459 | 2 | 0.210 | 1.30 | 1.16 |
| Ag2–F7 | 2.477 | 2 | 0.211 | 1.31 | 1.16 |
| Ag2–F11 | 2.478 | 2 | 0.206 | 1.31 | 1.16 |
| Ag4–F5 | 2.481 | 2 | 0.204 | 1.31 | 1.17 |
| Ag2–F16 | 2.522 | 2 | 0.183 | 1.34 | 1.19 |
| Ag4–F16 | 2.523 | 2 | 0.184 | 1.34 | 1.19 |
| Ag1–F12 | 2.558 | 2 | 0.170 | 1.36 | 1.20 |
| Ag3–F15 | 2.568 | 2 | 0.172 | 1.36 | 1.21 |
| Ag3–F8 | 2.577 | 2 | 0.162 | 1.37 | 1.21 |
| Ag1–F8 | 2.587 | 2 | 0.158 | 1.37 | 1.22 |
| Ag3–F6 | 2.592 | 2 | 0.157 | 1.37 | 1.22 |
| Ag1–F10 | 2.602 | 2 | 0.160 | 1.38 | 1.22 |
| Ag1–F4 | 2.616 | 2 | 0.160 | 1.39 | 1.23 |
| Ag3–F4 | 2.650 | 2 | 0.148 | 1.40 | 1.25 |
| Ag6–Ag8 | 2.900 | 2 | 0.185 | 1.45 | 1.45 |
| Ag5–Ag7 | 2.913 | 2 | 0.181 | 1.46 | 1.46 |
| Ag6–Ag8 | 2.914 | 2 | 0.180 | 1.46 | 1.46 |
| Ag5–Ag7 | 2.921 | 2 | 0.177 | 1.46 | 1.46 |
| Ag1–Ag3 | 3.265 | 2 | 0.083 | 1.63 | 1.63 |

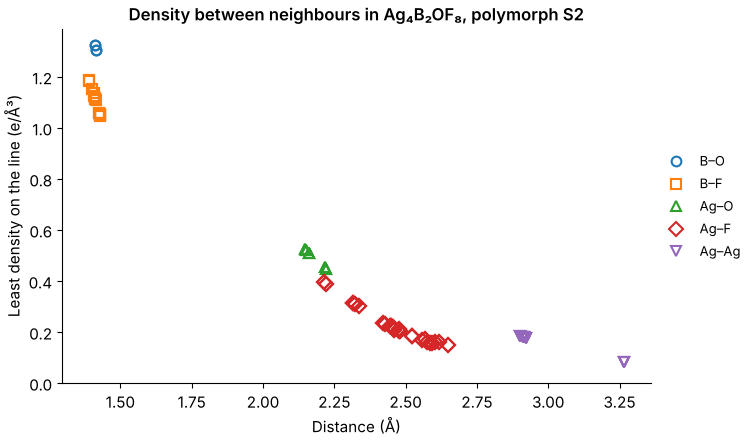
The least electron density on the straight line between each pair of neighbours, against their distance.

This is the density in e/Å³ along the densest contact of each pair of elements, against the share of the way from the first atom to the second.

| Share | B–O, 1.41 Å | B–F, 1.39 Å | Ag–O, 2.15 Å | Ag–F, 2.21 Å | Ag–Ag, 2.90 Å |
| --- | --- | --- | --- | --- | --- |
| 0.15 | 10.8 | 11.3 | 25 | 23.2 | 14.5 |
| 0.20 | 3.73 | 3.85 | 15.3 | 14.7 | 7.07 |
| 0.25 | 1.82 | 1.76 | 9.09 | 8.41 | 2.93 |
| 0.30 | 1.36 | 1.24 | 4.65 | 4.2 | 1.25 |
| 0.35 | 1.35 | 1.2 | 2.29 | 2.04 | 0.592 |
| 0.40 | 1.48 | 1.34 | 1.19 | 1.03 | 0.323 |
| 0.45 | 1.69 | 1.58 | 0.705 | 0.583 | 0.215 |
| 0.50 | 1.99 | 1.94 | 0.538 | 0.416 | 0.185 |
| 0.55 | 2.38 | 2.44 | 0.551 | 0.41 | 0.215 |
| 0.60 | 2.9 | 3.15 | 0.707 | 0.535 | 0.323 |
| 0.65 | 3.61 | 4.17 | 1.04 | 0.84 | 0.594 |
| 0.70 | 4.51 | 5.6 | 1.63 | 1.46 | 1.26 |
| 0.75 | 5.58 | 7.48 | 2.6 | 2.61 | 2.96 |
| 0.80 | 6.91 | 9.71 | 4.11 | 4.71 | 7.14 |
| 0.85 | 10.7 | 13.8 | 6.12 | 8.12 | 14.7 |

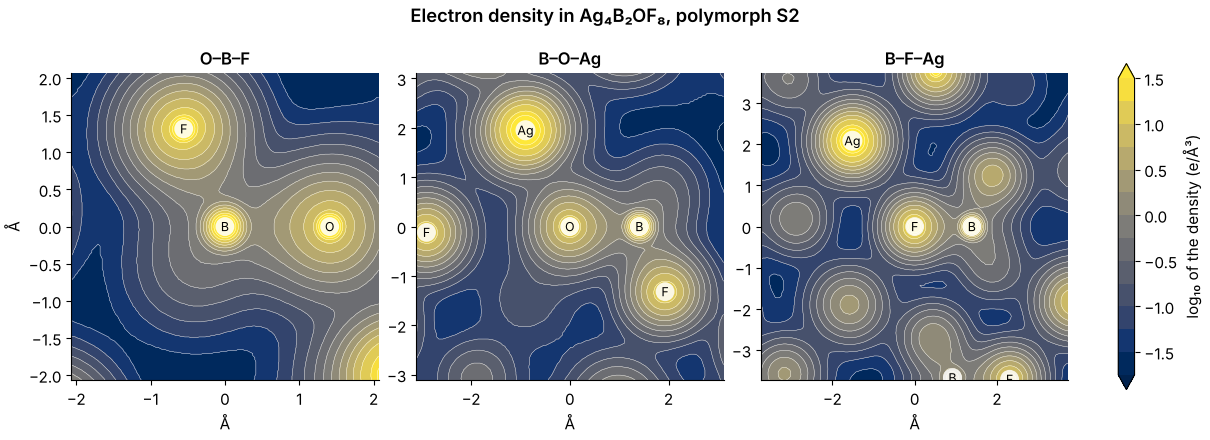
The density of all electrons in planes through O–B–F, B–O–Ag and B–F–Ag, with contours a quarter of a decade apart. Atoms within 0.35 Å of a plane are labelled.

The electron localisation function, ELF, is near 1 where electrons pair, 0.5 in a uniform gas, and near 0 between closed shells. It was found from the smooth valence orbitals on a grid of 48×54×80 points, so it is only qualitative near a nucleus, and means nothing inside the cores. These are its values along the same lines.

| Share | B–O | B–F | Ag–O | Ag–F | Ag–Ag |
| --- | --- | --- | --- | --- | --- |
| 0.25 | 0.50 | 0.34 | 0.60 | 0.61 | 0.53 |
| 0.30 | 0.70 | 0.54 | 0.55 | 0.56 | 0.41 |
| 0.35 | 0.82 | 0.71 | 0.42 | 0.43 | 0.30 |
| 0.40 | 0.87 | 0.81 | 0.25 | 0.27 | 0.21 |
| 0.45 | 0.89 | 0.84 | 0.13 | 0.13 | 0.13 |
| 0.50 | 0.90 | 0.85 | 0.11 | 0.08 | 0.10 |
| 0.55 | 0.89 | 0.85 | 0.23 | 0.12 | 0.13 |
| 0.60 | 0.87 | 0.84 | 0.51 | 0.32 | 0.20 |
| 0.65 | 0.84 | 0.81 | 0.75 | 0.61 | 0.30 |
| 0.70 | 0.78 | 0.76 | 0.85 | 0.78 | 0.42 |
| 0.75 | 0.69 | 0.69 | 0.85 | 0.82 | 0.54 |

| Pair | Mean ELF where the density is least |
| --- | --- |
| B–O | 0.78 |
| B–F | 0.63 |
| Ag–O | 0.14 |
| Ag–F | 0.05 |
| Ag–Ag | 0.09 |

Only the outer shell of B counts in this ELF, which raises it beside that element even where a bond is ionic. A high value there doesn't show covalent bonding.

Its maxima above 0.6 that lie over 0.45 Å from every nucleus mark bonding pairs, lone pairs, or the closed outer shell of an anion or a cation. One this close to a heavy atom can lie inside its core. In a void with almost no density the function is unreliable. Those over 0.5 Å beyond the nearest atom's covalent radius aren't listed. This is the highest beside each site.

| Nearest site | ELF | Fractional position | Distance (Å) | Next nearest | Its distance (Å) |
| --- | --- | --- | --- | --- | --- |
| B2 | 0.90 | 0.229 0.296 0.400 | 0.71 | O1 | 0.71 |
| B1 | 0.90 | 0.729 0.204 0.600 | 0.67 | O2 | 0.74 |
| F15 | 0.86 | 0.438 0.907 0.938 | 0.55 | B4 | 1.67 |
| F10 | 0.86 | 0.000 0.926 0.925 | 0.57 | B4 | 1.77 |
| F9 | 0.86 | 0.958 0.389 0.988 | 0.56 | B3 | 1.75 |
| F7 | 0.86 | 0.521 0.407 0.988 | 0.56 | B3 | 1.62 |
| F4 | 0.86 | 0.729 0.815 0.962 | 0.55 | B4 | 1.72 |
| F2 | 0.86 | 0.729 0.130 0.725 | 0.54 | B1 | 1.69 |
| F8 | 0.86 | 0.750 0.000 0.888 | 0.53 | B4 | 1.68 |
| F1 | 0.86 | 0.729 0.759 0.788 | 0.59 | B2 | 1.68 |
| F16 | 0.86 | 0.229 0.407 0.075 | 0.56 | B3 | 1.68 |
| F3 | 0.86 | 0.167 0.389 0.888 | 0.54 | B3 | 1.67 |
| F5 | 0.86 | 0.062 0.611 0.362 | 0.56 | B1 | 1.72 |
| F11 | 0.86 | 0.396 0.611 0.362 | 0.56 | B1 | 1.73 |
| O1 | 0.86 | 0.729 0.667 0.512 | 0.56 | Ag8 | 1.66 |
| F6 | 0.86 | 0.562 0.889 0.638 | 0.57 | B2 | 1.72 |
| O2 | 0.86 | 0.229 0.833 0.488 | 0.55 | B1 | 1.66 |
| F12 | 0.86 | 0.396 0.111 0.362 | 0.52 | B2 | 1.69 |
| B4 | 0.85 | 0.729 0.037 0.975 | 0.68 | F8 | 0.71 |
| F14 | 0.85 | 0.708 0.963 0.338 | 0.54 | Ag7 | 2.18 |
| F13 | 0.85 | 0.229 0.537 0.650 | 0.56 | Ag8 | 2.18 |
| Ag6 | 0.63 | 0.000 0.944 0.475 | 0.51 | O2 | 1.79 |
| Ag1 | 0.63 | 0.062 0.130 0.800 | 0.52 | F14 | 1.80 |
| Ag3 | 0.63 | 0.396 0.130 0.800 | 0.53 | F14 | 1.80 |
| Ag5 | 0.63 | 0.458 0.444 0.475 | 0.51 | O1 | 1.79 |
| Ag2 | 0.63 | 0.062 0.630 0.800 | 0.53 | F13 | 1.84 |
| Ag4 | 0.63 | 0.917 0.389 0.212 | 0.55 | F13 | 1.79 |
| Ag8 | 0.63 | 0.729 0.667 0.400 | 0.53 | O1 | 1.94 |
| Ag7 | 0.63 | 0.229 0.833 0.600 | 0.53 | O2 | 1.92 |

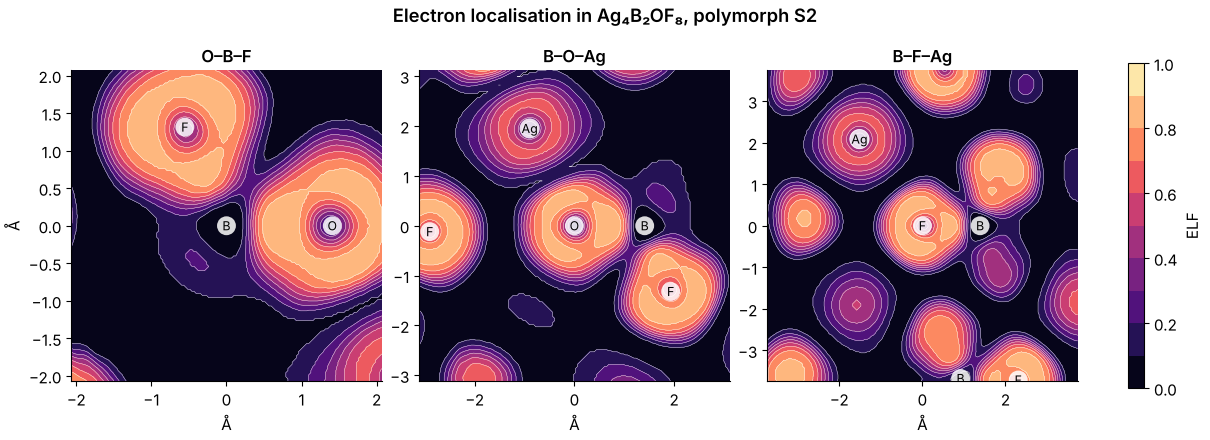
The electron localisation function of the valence electrons in planes through O–B–F, B–O–Ag and B–F–Ag. Atoms within 0.35 Å of a plane are labelled, and values inside their cores mean nothing. Any specks or ragged edges where the density is low are numerical noise.

VASP averages an electron's electrostatic energy in the smooth density over a small sphere round each nucleus. Between atoms of one element, a lower energy tends to bind the core electrons more tightly. It isn't a core level, which also feels exchange and correlation, and the true shape of the atom's own shells inside its sphere. So calculated core levels can split by more or less. These are VASP's values in eV, with the atoms in order of atomic number.

```
 average (electrostatic) potential at core
       1 -32.0048       2 -31.8988       3 -32.5988       4 -32.3792       5 -31.8988
       6 -32.0048       7 -32.3792       8 -32.5988       9-121.4070      10-121.4614
      11-121.4614      12-121.4070      13-120.2592      14-120.3411      15-120.4787
      16-120.2852      17-120.3657      18-120.1836      19-120.5982      20-120.3011
      21-120.6226      22-120.3822      23-120.3709      24-120.2013      25-119.0233
      26-119.0704      27-120.4071      28-120.5641      29-120.3411      30-120.2592
      31-120.2852      32-120.4787      33-120.1836      34-120.3657      35-120.3011
      36-120.5982      37-120.3822      38-120.6226      39-120.2013      40-120.3709
      41-119.0704      42-119.0233      43-120.5641      44-120.4071      45 -94.5017
      46 -94.5046      47 -94.4904      48 -94.4691      49 -95.4742      50 -95.4732
      51 -95.2546      52 -95.2743      53 -94.5046      54 -94.5017      55 -94.4691
      56 -94.4904      57 -95.4732      58 -95.4742      59 -95.2743      60 -95.2546
```

| Site | Energy at the core (eV) | Below the element's mean (eV) | Madelung potential of the Bader charges (V) | Of the nominal charges (V) |
| --- | --- | --- | --- | --- |
| Ag1 | -94.502 | -0.43 | -8.86 | -10.56 |
| Ag2 | -94.505 | -0.43 | -8.75 | -10.45 |
| Ag3 | -94.490 | -0.44 | -8.90 | -10.60 |
| Ag4 | -94.469 | -0.46 | -8.85 | -10.55 |
| Ag5 | -95.474 | +0.54 | -6.83 | -10.98 |
| Ag6 | -95.473 | +0.54 | -6.88 | -11.02 |
| Ag7 | -95.255 | +0.32 | -7.10 | -10.43 |
| Ag8 | -95.274 | +0.34 | -7.05 | -10.40 |
| B1 | -32.005 | -0.22 | -31.45 | -39.40 |
| B2 | -31.899 | -0.32 | -31.73 | -39.76 |
| B3 | -32.599 | +0.38 | -30.71 | -36.26 |
| B4 | -32.379 | +0.16 | -30.93 | -36.56 |
| O1 | -121.407 | -0.03 | +19.13 | +26.25 |
| O2 | -121.461 | +0.03 | +19.34 | +26.46 |
| F1 | -120.259 | +0.04 | +12.64 | +14.92 |
| F2 | -120.341 | +0.13 | +13.26 | +15.64 |
| F3 | -120.479 | +0.26 | +13.83 | +16.81 |
| F4 | -120.285 | +0.07 | +13.06 | +16.05 |
| F5 | -120.366 | +0.15 | +13.63 | +15.85 |
| F6 | -120.184 | -0.03 | +13.30 | +15.44 |
| F7 | -120.598 | +0.38 | +14.03 | +17.25 |
| F8 | -120.301 | +0.09 | +13.26 | +16.25 |
| F9 | -120.623 | +0.41 | +14.01 | +17.24 |
| F10 | -120.382 | +0.17 | +13.77 | +16.83 |
| F11 | -120.371 | +0.15 | +13.68 | +15.93 |
| F12 | -120.201 | -0.01 | +13.30 | +15.44 |
| F13 | -119.023 | -1.19 | +6.98 | +9.42 |
| F14 | -119.070 | -1.15 | +6.82 | +9.24 |
| F15 | -120.407 | +0.19 | +13.79 | +16.86 |
| F16 | -120.564 | +0.35 | +13.44 | +16.48 |

The Madelung potentials are Ewald sums over point charges at the other nuclei. A higher one binds electrons more tightly, but it leaves out the atom's own charge and the shapes of its neighbours, so it need not follow small shifts. Their energy, E = ½ Σ qV, is -9.66 eV per atom with the Bader charges and -14.87 with the nominal ones.

## Thermal expansion and heat capacity of polymorph S2

The phonons here are calculated in the learned interatomic potential that was used for the structure search.

A harmonic crystal doesn't expand. A real one does because its frequencies change with strain, so that straining it can lower the phonons' free energy at the cost of some elastic energy. Two routes are taken. The first expands to first order about the static structure, which gives every direction. The second finds the least of the free energy over several volumes, which also gives the bulk modulus against temperature, but it keeps the static shape of the cell at each volume. Neither includes the change of frequency that the phonons' own amplitudes bring.

### Polymorph S2

The structure (P2_1, 60 atoms) was taken from DFT and relaxed again in the learned potential, since phonons need a structure at rest in the forces that are used. Its volume went from 12.578 to 12.908 Å³ per atom, a change of 2.6%, and the furthest that an atom moved within the cell was 0.142 Å. The conventional cell is then a = 8.901, b = 7.443 and c = 12.536 Å, with α = 90.0°, β = 111.2° and γ = 90.0°.

The force constants come from moving each of the 60 atoms of the primitive cell by ±0.02 Å along three axes, in a supercell of 3120 atoms whose shortest repeat is 36.1 Å. On a mesh of 8×8×6 wave vectors, which avoids Γ, the frequencies reach 35.85 THz and average 10.70 THz. The lowest is 0.09 THz, so none is imaginary.

The mesh's modes are spread as follows, per atom of the crystal. Each mode is divided among the elements by their shares of its kinetic energy.

| Frequency (THz) | All | B | O | F | Ag |
| --- | --- | --- | --- | --- | --- |
| 0.00 to 1.20 | 0.1576 | 0.0032 | 0.0027 | 0.0309 | 0.1208 |
| 1.20 to 2.39 | 0.4881 | 0.0085 | 0.0060 | 0.1012 | 0.3724 |
| 2.39 to 3.59 | 0.4321 | 0.0106 | 0.0054 | 0.2352 | 0.1809 |
| 3.59 to 4.78 | 0.2573 | 0.0113 | 0.0030 | 0.1940 | 0.0489 |
| 4.78 to 5.98 | 0.1783 | 0.0071 | 0.0078 | 0.1348 | 0.0286 |
| 5.98 to 7.17 | 0.0865 | 0.0032 | 0.0093 | 0.0579 | 0.0161 |
| 7.17 to 8.37 | 0.1171 | 0.0042 | 0.0082 | 0.0881 | 0.0166 |
| 8.37 to 9.56 | 0.0290 | 0.0010 | 0.0014 | 0.0225 | 0.0042 |
| 9.56 to 10.76 | 0.0796 | 0.0003 | 0.0002 | 0.0731 | 0.0060 |
| 10.76 to 11.95 | 0.1265 | 0.0007 | 0.0057 | 0.1194 | 0.0007 |
| 11.95 to 13.15 | 0.0844 | 0.0023 | 0.0233 | 0.0570 | 0.0018 |
| 13.15 to 14.34 | 0.0302 | 0.0010 | 0.0067 | 0.0215 | 0.0010 |
| 14.34 to 15.54 | 0.0260 | 0.0021 | 0.0000 | 0.0239 | 0.0000 |
| 15.54 to 16.73 | 0.2641 | 0.0191 | 0.0311 | 0.2131 | 0.0006 |
| 16.73 to 17.93 | 0.1099 | 0.0035 | 0.0490 | 0.0563 | 0.0012 |
| 22.71 to 23.90 | 0.1333 | 0.0036 | 0.0212 | 0.1084 | 0.0002 |
| 27.49 to 28.69 | 0.0008 | 0.0006 | 0.0000 | 0.0001 | 0.0000 |
| 28.69 to 29.88 | 0.0990 | 0.0814 | 0.0017 | 0.0159 | 0.0000 |
| 29.88 to 31.08 | 0.0503 | 0.0408 | 0.0008 | 0.0087 | 0.0000 |
| 31.08 to 32.27 | 0.0791 | 0.0625 | 0.0023 | 0.0143 | 0.0000 |
| 32.27 to 33.47 | 0.1082 | 0.0838 | 0.0105 | 0.0137 | 0.0000 |
| 33.47 to 34.66 | 0.0516 | 0.0405 | 0.0031 | 0.0080 | 0.0000 |
| 34.66 to 35.86 | 0.0111 | 0.0088 | 0.0005 | 0.0019 | 0.0000 |

#### Heat capacity and entropy

With x = hν/kT, a mode adds k·x²eˣ/(eˣ − 1)² to the heat capacity, k[x/(eˣ − 1) − ln(1 − e⁻ˣ)] to the entropy, and hν/2 + kT ln(1 − e⁻ˣ) to the free energy. These are averaged over the mesh, and given per atom. The mean square frequency is 218.32 THz², which corresponds to a Debye temperature of (h/k)·√(5⟨ν²⟩/3) = 915 K.

| T (K) | Free energy (meV) | Energy (meV) | Entropy (k) | Cv (k) | Cv (J/(g K)) |
| --- | --- | --- | --- | --- | --- |
| 0 | 66.39 | 66.39 | 0.0000 | 0.0000 | 0.0000 |
| 30 | 66.18 | 66.86 | 0.2653 | 0.4956 | 0.0995 |
| 40 | 65.88 | 67.38 | 0.4373 | 0.7041 | 0.1414 |
| 50 | 65.42 | 68.07 | 0.6137 | 0.8778 | 0.1763 |
| 75 | 63.64 | 70.32 | 1.0340 | 1.1939 | 0.2397 |
| 100 | 61.00 | 73.14 | 1.4089 | 1.4121 | 0.2836 |
| 125 | 57.60 | 76.37 | 1.7429 | 1.5822 | 0.3177 |
| 150 | 53.51 | 79.94 | 2.0443 | 1.7241 | 0.3462 |
| 200 | 43.54 | 87.88 | 2.5731 | 1.9533 | 0.3922 |
| 250 | 31.44 | 96.70 | 3.0290 | 2.1327 | 0.4283 |
| 300 | 17.51 | 106.21 | 3.4310 | 2.2764 | 0.4571 |
| 350 | 1.94 | 116.28 | 3.7910 | 2.3926 | 0.4804 |
| 400 | −15.11 | 126.80 | 4.1168 | 2.4866 | 0.4993 |
| 450 | −33.50 | 137.68 | 4.4143 | 2.5629 | 0.5146 |
| 500 | −53.11 | 148.86 | 4.6876 | 2.6250 | 0.5271 |
| 600 | −95.66 | 171.91 | 5.1750 | 2.7177 | 0.5457 |
| 700 | −142.12 | 195.62 | 5.5990 | 2.7815 | 0.5585 |
| 800 | −192.01 | 219.79 | 5.9735 | 2.8267 | 0.5676 |
| 900 | −244.96 | 244.30 | 6.3085 | 2.8595 | 0.5742 |
| 1000 | −300.65 | 269.05 | 6.6111 | 2.8841 | 0.5791 |

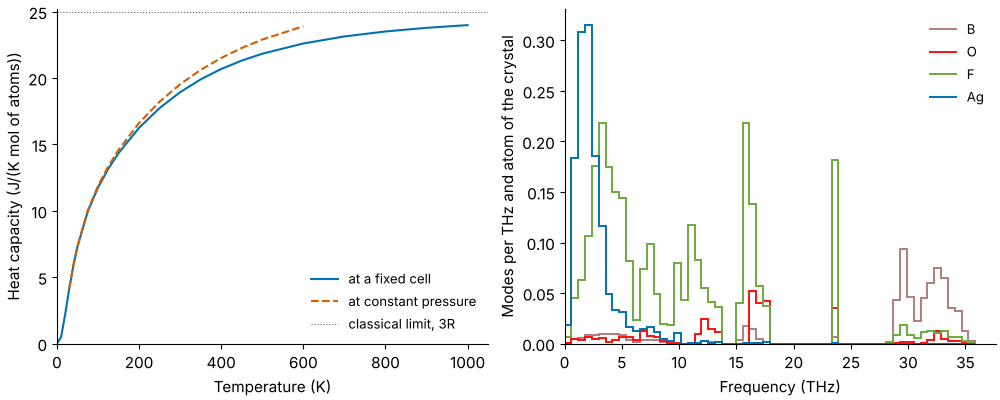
The lattice's heat capacity in S2 (left), and the density of the phonons from which it comes, divided among the elements by their shares of each mode's kinetic energy (right). The curve at constant pressure ends before the strain from warming passes 1.7% in the mean or 3% in one direction.

#### Stiffness

The cell was strained by ±0.6% in each of the six Voigt directions, with shears as engineering strains, and its atoms were relaxed each time. x, y and z are the Cartesian axes in which the conventional cell's unit vectors are a = (1.000, 0.000, 0.000), b = (0.000, −1.000, 0.000), c = (−0.361, 0.000, −0.932). Stresses are in GPa, and positive in tension.

| Strain | xx | yy | zz | yz | xz | xy | Energy (meV/atom) | Largest shift (Å) |
| --- | --- | --- | --- | --- | --- | --- | --- | --- |
| +xx | 0.296 | 0.224 | 0.218 | 0.000 | −0.040 | 0.000 | 0.072 | 0.019 |
| −xx | −0.307 | −0.230 | −0.228 | 0.000 | 0.036 | 0.000 | 0.075 | 0.018 |
| +yy | 0.226 | 0.387 | 0.232 | 0.000 | −0.069 | 0.000 | 0.096 | 0.017 |
| −yy | −0.229 | −0.391 | −0.239 | 0.000 | 0.069 | 0.000 | 0.096 | 0.017 |
| +zz | 0.218 | 0.232 | 0.330 | 0.000 | −0.050 | 0.000 | 0.080 | 0.023 |
| −zz | −0.228 | −0.240 | −0.341 | 0.000 | 0.047 | 0.000 | 0.084 | 0.023 |
| +yz | −0.001 | −0.001 | −0.001 | 0.065 | 0.001 | −0.010 | 0.016 | 0.011 |
| −yz | −0.001 | −0.001 | −0.001 | −0.065 | 0.001 | 0.010 | 0.016 | 0.011 |
| +xz | −0.036 | −0.070 | −0.049 | 0.000 | 0.116 | 0.000 | 0.030 | 0.013 |
| −xz | 0.038 | 0.069 | 0.048 | 0.000 | −0.111 | 0.000 | 0.029 | 0.015 |
| +xy | 0.000 | 0.000 | 0.000 | −0.010 | −0.001 | 0.040 | 0.012 | 0.015 |
| −xy | 0.000 | 0.000 | 0.000 | 0.010 | 0.000 | −0.040 | 0.012 | 0.015 |

Each column of the stiffness is the difference between two such stresses over 0.012. So C₁₁ = (0.296 − (−0.307))/0.012 = 50.3 GPa. Making the matrix symmetric and giving it the relaxed structure's symmetry changes no entry by more than 0.1 GPa.

| C (GPa) | xx | yy | zz | yz | xz | xy |
| --- | --- | --- | --- | --- | --- | --- |
| xx | 50.3 | 37.9 | 37.2 | 0.0 | −6.3 | 0.0 |
| yy | 37.9 | 64.9 | 39.3 | 0.0 | −11.5 | 0.0 |
| zz | 37.2 | 39.3 | 56.0 | 0.0 | −8.1 | 0.0 |
| yz | 0.0 | 0.0 | 0.0 | 10.9 | 0.0 | −1.7 |
| xz | −6.3 | −11.5 | −8.1 | 0.0 | 18.9 | 0.0 |
| xy | 0.0 | 0.0 | 0.0 | −1.7 | 0.0 | 6.7 |

Its least eigenvalue is 6.1 GPa, so it resists every strain. Its inverse is the compliance S, and one over the sum of S's upper left nine entries is the static bulk modulus under even pressure, 40.2 GPa.

#### Grüneisen parameters

The force constants were calculated again in each of the twelve strained cells. A mode with eigenvector e and angular frequency ω then has γᵢ = −⟨e|∂D/∂εᵢ|e⟩/(2ω²) = −∂ln ω/∂εᵢ, where D is the dynamical matrix, and its volume parameter is the mean of γ along x, y and z. The optical modes at Γ are these. Each tensor is given the relaxed structure's symmetry, since a supercell can have less. Modes within 0.005 THz share their mean. No separate long-range electric term is added to the phonons, so the splitting of longitudinal from transverse optical modes is missing at Γ and rough near it.

| Mode | THz | Mostly | γ xx | γ yy | γ zz | γ volume |
| --- | --- | --- | --- | --- | --- | --- |
| 4 | 0.41 | Ag 70% | 4.47 | 14.35 | −2.84 | 5.33 |
| 5 | 0.78 | Ag 86% | 15.16 | −0.27 | 1.44 | 5.44 |
| 6 | 1.01 | Ag 63% | 1.44 | 2.48 | 0.33 | 1.42 |
| 7 | 1.02 | Ag 81% | 0.00 | 3.70 | −1.02 | 0.89 |
| 8 | 1.11 | Ag 86% | 0.29 | 4.44 | 0.38 | 1.71 |
| 9 | 1.19 | Ag 77% | 1.59 | 4.17 | 1.32 | 2.36 |
| 10 | 1.22 | Ag 79% | −2.90 | 4.88 | −2.31 | −0.11 |
| 11 | 1.23 | Ag 83% | 3.18 | 1.64 | 2.98 | 2.60 |
| 12 | 1.32 | Ag 91% | −0.41 | −1.22 | −0.80 | −0.81 |
| 13 | 1.32 | Ag 82% | −0.28 | 1.28 | −1.10 | −0.03 |
| 14 | 1.37 | Ag 85% | 2.45 | 1.37 | 0.12 | 1.31 |
| 15 | 1.37 | Ag 84% | 0.22 | −1.01 | 0.45 | −0.12 |
| 16 | 1.47 | Ag 72% | 1.45 | 0.25 | 0.99 | 0.90 |
| 17 | 1.49 | Ag 80% | 0.97 | −1.11 | −0.08 | −0.07 |
| 18 | 1.50 | Ag 79% | 0.60 | 1.33 | 0.61 | 0.84 |
| 19 | 1.60 | Ag 88% | 1.72 | 1.68 | 0.33 | 1.24 |
| 20 | 1.63 | Ag 71% | 1.20 | 1.30 | 0.61 | 1.04 |
| 21 | 1.65 | Ag 85% | 0.59 | 2.59 | 1.15 | 1.44 |
| 22 | 1.75 | Ag 81% | 0.20 | 0.74 | 0.95 | 0.63 |
| 23 | 1.81 | Ag 87% | 0.70 | −0.01 | −0.70 | 0.00 |
| 24 | 1.83 | Ag 76% | 1.70 | 2.13 | 0.92 | 1.58 |
| 25 | 1.84 | Ag 85% | 1.70 | 2.13 | 0.92 | 1.58 |
| 26 | 1.85 | Ag 55% | 1.74 | 1.14 | 1.99 | 1.62 |
| 27 | 1.92 | Ag 92% | 1.01 | 1.88 | 1.03 | 1.31 |
| 28 | 1.97 | Ag 82% | 2.38 | 2.20 | 0.99 | 1.86 |
| 29 | 1.97 | Ag 82% | 2.38 | 2.20 | 0.99 | 1.86 |
| 30 | 1.98 | Ag 85% | 2.38 | 2.20 | 0.99 | 1.86 |
| 31 | 2.01 | Ag 75% | 2.34 | 1.99 | 0.32 | 1.55 |
| 32 | 2.05 | Ag 65% | 1.01 | −0.77 | −1.24 | −0.33 |
| 33 | 2.11 | Ag 48% | 0.83 | 1.11 | 0.79 | 0.91 |
| 34 | 2.11 | Ag 65% | 0.83 | 1.11 | 0.79 | 0.91 |
| 35 | 2.14 | Ag 85% | 2.38 | 2.11 | 1.55 | 2.01 |
| 36 | 2.18 | Ag 48% | 1.03 | 1.02 | 0.88 | 0.98 |
| 37 | 2.18 | Ag 67% | 1.03 | 1.02 | 0.88 | 0.98 |
| 38 | 2.20 | Ag 66% | 3.10 | 2.41 | 1.76 | 2.43 |
| 39 | 2.27 | Ag 67% | −0.55 | −1.09 | −0.12 | −0.58 |
| 40 | 2.31 | Ag 71% | 0.52 | 2.44 | −0.82 | 0.71 |
| 41 | 2.38 | Ag 65% | 0.68 | 2.35 | −0.54 | 0.83 |
| 42 | 2.39 | Ag 58% | 1.36 | 0.12 | 0.45 | 0.64 |
| 43 | 2.44 | Ag 87% | 1.53 | 1.60 | 0.55 | 1.22 |
| 44 | 2.49 | Ag 62% | 1.34 | 1.87 | 0.27 | 1.16 |
| 45 | 2.59 | F 51% | 2.42 | 1.61 | 1.79 | 1.94 |
| 46 | 2.62 | F 67% | 2.29 | 2.26 | 2.17 | 2.24 |
| 47 | 2.73 | F 78% | 2.25 | 1.37 | 0.82 | 1.48 |
| 48 | 2.82 | F 75% | 2.34 | 1.66 | 2.13 | 2.04 |
| 49 | 2.85 | F 61% | 1.23 | 2.18 | 0.76 | 1.39 |
| 50 | 2.95 | Ag 64% | 0.70 | 1.73 | −0.12 | 0.77 |
| 51 | 3.00 | F 89% | 2.80 | 3.76 | 3.40 | 3.32 |
| 52 | 3.01 | F 79% | 0.77 | 4.21 | 0.35 | 1.78 |
| 53 | 3.02 | F 54% | 2.90 | 1.44 | 2.56 | 2.30 |
| 54 | 3.04 | F 59% | 2.41 | 1.95 | 1.36 | 1.91 |
| 55 | 3.08 | F 51% | 1.29 | 0.67 | 1.08 | 1.01 |
| 56 | 3.12 | F 82% | 1.41 | 4.36 | 0.44 | 2.07 |
| 57 | 3.18 | Ag 54% | 0.77 | 0.93 | 1.66 | 1.12 |
| 58 | 3.29 | F 58% | 1.05 | 0.31 | 0.88 | 0.75 |
| 59 | 3.31 | F 64% | 1.21 | 2.99 | 0.86 | 1.69 |
| 60 | 3.41 | Ag 56% | 1.12 | 1.47 | 1.55 | 1.38 |
| 61 | 3.44 | F 62% | 1.39 | 2.82 | 0.19 | 1.47 |
| 62 | 3.52 | F 86% | 1.86 | 2.94 | 1.82 | 2.21 |
| 63 | 3.53 | Ag 49% | 1.86 | 2.94 | 1.82 | 2.21 |
| 64 | 3.60 | F 84% | 1.39 | 3.74 | 0.92 | 2.02 |
| 65 | 3.64 | F 48% | 2.12 | 2.51 | 2.78 | 2.47 |
| 66 | 3.72 | F 60% | 1.33 | 2.74 | 2.29 | 2.12 |
| 67 | 3.73 | F 51% | 2.02 | 2.01 | 2.38 | 2.14 |
| 68 | 3.78 | F 70% | 2.96 | 2.97 | 2.64 | 2.86 |
| 69 | 3.79 | F 90% | 1.33 | 4.99 | 1.49 | 2.60 |
| 70 | 3.82 | F 50% | 2.83 | 2.35 | 2.17 | 2.45 |
| 71 | 3.94 | F 90% | 0.90 | 4.08 | 0.74 | 1.91 |
| 72 | 3.96 | F 68% | 2.67 | 3.22 | 3.01 | 2.97 |
| 73 | 4.03 | F 90% | 2.74 | 3.56 | 2.36 | 2.89 |
| 74 | 4.03 | F 85% | 2.74 | 3.56 | 2.36 | 2.89 |
| 75 | 4.31 | F 69% | 2.73 | 2.75 | 2.14 | 2.54 |
| 76 | 4.34 | F 96% | 2.80 | 3.13 | 1.68 | 2.54 |
| 77 | 4.57 | F 66% | 2.76 | 2.36 | 2.68 | 2.60 |
| 78 | 4.65 | F 67% | 2.93 | 2.32 | 2.82 | 2.69 |
| 79 | 4.66 | F 72% | 2.42 | 2.43 | 2.40 | 2.42 |
| 80 | 4.66 | F 67% | 2.42 | 2.43 | 2.40 | 2.42 |
| 81 | 4.82 | F 80% | 2.42 | 2.69 | 2.85 | 2.65 |
| 82 | 4.86 | F 70% | 2.01 | 2.09 | 2.43 | 2.17 |
| 83 | 4.87 | F 74% | 2.03 | 2.10 | 2.52 | 2.21 |
| 84 | 4.94 | F 84% | 1.91 | 4.02 | 2.33 | 2.75 |
| 85 | 5.10 | F 78% | 2.58 | 2.49 | 3.20 | 2.76 |
| 86 | 5.12 | F 81% | 3.31 | 2.61 | 3.80 | 3.24 |
| 87 | 5.30 | F 67% | 1.75 | 1.63 | 1.76 | 1.71 |
| 88 | 5.54 | F 88% | 2.66 | 3.85 | 3.35 | 3.29 |
| 89 | 5.62 | F 84% | 3.39 | 2.10 | 2.99 | 2.83 |
| 90 | 5.72 | F 84% | 2.91 | 1.63 | 2.78 | 2.44 |
| 91 | 6.12 | Ag 48% | 0.97 | 0.87 | 0.96 | 0.93 |
| 92 | 6.32 | F 73% | 1.71 | 1.55 | 2.07 | 1.78 |
| 93 | 6.38 | F 53% | 1.55 | 1.29 | 1.45 | 1.43 |
| 94 | 6.79 | F 67% | 1.33 | 0.74 | 1.35 | 1.14 |
| 95 | 6.97 | F 72% | 1.73 | 1.66 | 1.18 | 1.52 |
| 96 | 7.16 | F 90% | 1.35 | 1.32 | 2.48 | 1.72 |
| 97 | 7.29 | F 63% | −0.05 | 0.42 | 0.78 | 0.39 |
| 98 | 7.30 | F 90% | 1.02 | 1.17 | 2.36 | 1.52 |
| 99 | 7.34 | F 59% | 0.48 | 0.97 | 0.47 | 0.64 |
| 100 | 7.35 | F 90% | 1.05 | 1.33 | 2.34 | 1.57 |
| 101 | 7.52 | F 59% | 0.74 | 1.31 | 0.71 | 0.92 |
| 102 | 8.20 | F 70% | 1.26 | 1.28 | 1.34 | 1.29 |
| 103 | 8.20 | F 81% | 1.26 | 1.28 | 1.34 | 1.29 |
| 104 | 8.57 | F 70% | 1.56 | 1.47 | 1.06 | 1.36 |
| 105 | 9.36 | F 86% | 0.07 | 0.13 | 0.93 | 0.38 |
| 106 | 9.71 | F 88% | 0.07 | −0.15 | 1.06 | 0.33 |
| 107 | 9.73 | F 91% | 0.13 | 0.06 | 1.03 | 0.41 |
| 108 | 9.85 | F 87% | 0.09 | 0.35 | 0.93 | 0.46 |
| 109 | 10.61 | F 100% | 0.03 | 0.42 | 0.11 | 0.18 |
| 110 | 10.79 | F 100% | 0.31 | 0.47 | 0.35 | 0.37 |
| 111 | 10.87 | F 100% | 0.21 | 0.19 | 0.39 | 0.26 |
| 112 | 10.93 | F 100% | 0.27 | 0.48 | 0.09 | 0.28 |
| 113 | 11.20 | F 100% | 0.50 | 0.46 | 0.27 | 0.41 |
| 114 | 11.23 | F 100% | 0.56 | 0.33 | 0.44 | 0.45 |
| 115 | 11.49 | F 100% | 0.29 | 0.58 | 0.45 | 0.44 |
| 116 | 11.70 | F 64% | −0.38 | 0.17 | 0.11 | −0.03 |
| 117 | 11.86 | F 99% | 0.60 | 0.69 | 0.50 | 0.60 |
| 118 | 12.05 | F 67% | −0.20 | 0.23 | 0.18 | 0.07 |
| 119 | 12.17 | F 64% | −0.39 | 0.29 | 0.14 | 0.01 |
| 120 | 12.22 | F 66% | −0.14 | 0.25 | 0.11 | 0.08 |
| 121 | 12.50 | F 70% | 0.73 | 0.46 | 0.36 | 0.52 |
| 122 | 12.92 | F 72% | 0.77 | 0.45 | 0.41 | 0.54 |
| 123 | 13.24 | F 73% | 0.78 | 0.52 | 0.40 | 0.56 |
| 124 | 13.33 | F 70% | 0.78 | 0.58 | 0.37 | 0.57 |
| 125 | 15.39 | F 92% | 0.04 | 0.18 | 0.18 | 0.13 |
| 126 | 15.61 | F 92% | 0.08 | 0.28 | 0.17 | 0.18 |
| 127 | 15.66 | F 93% | 0.23 | 0.21 | 0.12 | 0.19 |
| 128 | 15.79 | F 92% | 0.21 | 0.21 | 0.16 | 0.20 |
| 129 | 15.87 | F 91% | 0.16 | −0.01 | 0.08 | 0.08 |
| 130 | 15.92 | F 93% | 0.15 | 0.14 | 0.20 | 0.16 |
| 131 | 15.94 | F 91% | 0.17 | 0.05 | 0.14 | 0.12 |
| 132 | 15.99 | F 94% | 0.12 | 0.06 | 0.08 | 0.09 |
| 133 | 16.00 | F 92% | 0.16 | 0.27 | 0.17 | 0.20 |
| 134 | 16.12 | F 94% | 0.12 | 0.08 | 0.08 | 0.09 |
| 135 | 16.13 | F 93% | 0.29 | 0.15 | 0.18 | 0.21 |
| 136 | 16.22 | F 91% | 0.24 | 0.19 | 0.18 | 0.20 |
| 137 | 16.38 | F 58% | −0.14 | 0.08 | 0.16 | 0.03 |
| 138 | 16.56 | F 58% | −0.06 | 0.12 | 0.12 | 0.06 |
| 139 | 16.58 | F 62% | 0.18 | 0.24 | 0.15 | 0.19 |
| 140 | 16.59 | F 60% | 0.09 | 0.26 | 0.11 | 0.15 |
| 141 | 16.69 | F 54% | −0.11 | 0.14 | 0.15 | 0.06 |
| 142 | 16.81 | F 58% | 0.17 | 0.33 | 0.20 | 0.23 |
| 143 | 16.83 | F 57% | 0.00 | 0.16 | 0.25 | 0.14 |
| 144 | 16.95 | F 56% | 0.15 | 0.29 | 0.19 | 0.21 |
| 145 | 17.12 | F 53% | 0.44 | 0.32 | 0.26 | 0.34 |
| 146 | 17.32 | F 54% | 0.51 | 0.31 | 0.34 | 0.39 |
| 147 | 17.68 | O 55% | 0.50 | 0.42 | 0.28 | 0.40 |
| 148 | 17.80 | O 54% | 0.71 | 0.52 | 0.34 | 0.52 |
| 149 | 23.41 | F 100% | 0.17 | 0.15 | 0.16 | 0.16 |
| 150 | 23.42 | F 99% | 0.18 | 0.16 | 0.16 | 0.17 |
| 151 | 23.46 | F 99% | 0.20 | 0.17 | 0.19 | 0.19 |
| 152 | 23.46 | F 90% | 0.20 | 0.20 | 0.19 | 0.20 |
| 153 | 23.48 | F 72% | 0.23 | 0.27 | 0.21 | 0.24 |
| 154 | 23.56 | F 62% | 0.25 | 0.32 | 0.20 | 0.26 |
| 155 | 23.57 | F 64% | 0.24 | 0.31 | 0.20 | 0.25 |
| 156 | 23.60 | F 63% | 0.24 | 0.31 | 0.20 | 0.25 |
| 157 | 28.68 | B 83% | 0.06 | 0.12 | 0.18 | 0.12 |
| 158 | 28.82 | B 82% | 0.03 | 0.13 | 0.18 | 0.11 |
| 159 | 29.53 | B 83% | 0.01 | −0.06 | −0.13 | −0.06 |
| 160 | 29.60 | B 83% | 0.01 | −0.05 | −0.12 | −0.05 |
| 161 | 29.68 | B 82% | 0.12 | 0.08 | 0.10 | 0.10 |
| 162 | 29.73 | B 82% | 0.17 | 0.13 | 0.15 | 0.15 |
| 163 | 29.85 | B 83% | 0.05 | −0.08 | −0.04 | −0.02 |
| 164 | 30.00 | B 82% | 0.08 | −0.09 | −0.03 | −0.01 |
| 165 | 30.70 | B 79% | −0.07 | 0.00 | −0.05 | −0.04 |
| 166 | 31.00 | B 79% | −0.09 | −0.02 | −0.07 | −0.06 |
| 167 | 31.37 | B 79% | 0.04 | 0.04 | 0.11 | 0.07 |
| 168 | 31.68 | B 79% | 0.19 | 0.03 | 0.12 | 0.11 |
| 169 | 31.83 | B 80% | 0.13 | 0.18 | 0.20 | 0.17 |
| 170 | 32.10 | B 81% | −0.06 | 0.16 | 0.03 | 0.05 |
| 171 | 32.11 | B 74% | 0.28 | 0.42 | 0.43 | 0.38 |
| 172 | 32.63 | B 75% | 0.34 | 0.36 | 0.40 | 0.37 |
| 173 | 32.70 | B 78% | 0.33 | 0.26 | 0.33 | 0.30 |
| 174 | 32.85 | B 76% | 0.29 | 0.38 | 0.46 | 0.38 |
| 175 | 33.05 | B 79% | 0.14 | 0.16 | 0.17 | 0.16 |
| 176 | 33.20 | B 81% | 0.04 | 0.08 | 0.00 | 0.04 |
| 177 | 33.32 | B 80% | 0.37 | 0.19 | 0.32 | 0.29 |
| 178 | 33.50 | B 76% | 0.43 | 0.41 | 0.50 | 0.44 |
| 179 | 34.65 | B 80% | 0.32 | 0.31 | 0.34 | 0.32 |
| 180 | 35.33 | B 78% | 0.31 | 0.24 | 0.22 | 0.26 |

Over the whole mesh, with the branches numbered by frequency at each wave vector:

| Branch | Range (THz) | Mean γ | Its standard deviation | Heat capacity at 300 K (k) | Mostly |
| --- | --- | --- | --- | --- | --- |
| 1 | 0.09 to 0.86 | 0.44 | 1.39 | 0.994 | Ag 74% |
| 2 | 0.18 to 0.89 | 0.49 | 1.43 | 0.999 | Ag 74% |
| 3 | 0.38 to 0.94 | 0.85 | 1.73 | 0.999 | Ag 75% |
| 4 | 0.45 to 0.97 | 0.78 | 1.61 | 0.998 | Ag 77% |
| 5 | 0.78 to 1.00 | 1.27 | 1.54 | 0.998 | Ag 79% |
| 6 | 0.85 to 1.04 | 1.16 | 1.06 | 0.998 | Ag 77% |
| 7 | 0.97 to 1.10 | 0.84 | 1.07 | 0.998 | Ag 78% |
| 8 | 1.01 to 1.17 | 0.96 | 0.75 | 0.997 | Ag 78% |
| 9 | 1.08 to 1.22 | 1.17 | 0.76 | 0.997 | Ag 79% |
| 10 | 1.13 to 1.26 | 0.81 | 0.66 | 0.997 | Ag 77% |
| 11 | 1.18 to 1.30 | 1.03 | 0.58 | 0.997 | Ag 81% |
| 12 | 1.24 to 1.36 | 0.71 | 0.58 | 0.996 | Ag 83% |
| 13 | 1.25 to 1.37 | 1.05 | 0.58 | 0.996 | Ag 80% |
| 14 | 1.28 to 1.42 | 0.89 | 0.51 | 0.996 | Ag 81% |
| 15 | 1.36 to 1.45 | 0.87 | 0.47 | 0.996 | Ag 82% |
| 16 | 1.39 to 1.49 | 1.05 | 0.49 | 0.996 | Ag 82% |
| 17 | 1.44 to 1.57 | 1.21 | 0.47 | 0.995 | Ag 81% |
| 18 | 1.46 to 1.60 | 1.19 | 0.58 | 0.995 | Ag 80% |
| 19 | 1.52 to 1.70 | 1.28 | 0.45 | 0.995 | Ag 80% |
| 20 | 1.57 to 1.73 | 1.29 | 0.40 | 0.994 | Ag 81% |
| 21 | 1.61 to 1.81 | 1.36 | 0.31 | 0.994 | Ag 80% |
| 22 | 1.63 to 1.83 | 1.42 | 0.40 | 0.994 | Ag 80% |
| 23 | 1.69 to 1.86 | 1.34 | 0.41 | 0.993 | Ag 80% |
| 24 | 1.72 to 1.92 | 1.46 | 0.37 | 0.993 | Ag 78% |
| 25 | 1.77 to 1.93 | 1.34 | 0.39 | 0.993 | Ag 77% |
| 26 | 1.81 to 1.94 | 1.39 | 0.43 | 0.993 | Ag 77% |
| 27 | 1.85 to 1.98 | 1.33 | 0.38 | 0.992 | Ag 76% |
| 28 | 1.90 to 2.00 | 1.21 | 0.29 | 0.992 | Ag 75% |
| 29 | 1.93 to 2.04 | 1.18 | 0.32 | 0.992 | Ag 74% |
| 30 | 1.96 to 2.08 | 1.03 | 0.30 | 0.991 | Ag 73% |
| 31 | 2.00 to 2.12 | 0.99 | 0.39 | 0.991 | Ag 71% |
| 32 | 2.02 to 2.17 | 1.18 | 0.33 | 0.991 | Ag 70% |
| 33 | 2.04 to 2.21 | 1.19 | 0.32 | 0.990 | Ag 73% |
| 34 | 2.09 to 2.25 | 1.20 | 0.34 | 0.990 | Ag 73% |
| 35 | 2.13 to 2.31 | 1.20 | 0.40 | 0.990 | Ag 72% |
| 36 | 2.18 to 2.34 | 1.04 | 0.41 | 0.989 | Ag 68% |
| 37 | 2.20 to 2.38 | 1.23 | 0.36 | 0.989 | Ag 66% |
| 38 | 2.22 to 2.43 | 1.20 | 0.46 | 0.988 | Ag 62% |
| 39 | 2.27 to 2.47 | 1.16 | 0.34 | 0.988 | Ag 67% |
| 40 | 2.33 to 2.51 | 1.22 | 0.31 | 0.987 | Ag 65% |
| 41 | 2.36 to 2.56 | 1.27 | 0.27 | 0.987 | Ag 62% |
| 42 | 2.37 to 2.61 | 1.18 | 0.29 | 0.987 | Ag 63% |
| 43 | 2.43 to 2.63 | 1.11 | 0.30 | 0.986 | Ag 63% |
| 44 | 2.47 to 2.68 | 1.09 | 0.32 | 0.986 | Ag 64% |
| 45 | 2.50 to 2.73 | 1.46 | 0.40 | 0.985 | Ag 53% |
| 46 | 2.57 to 2.78 | 1.36 | 0.43 | 0.984 | F 56% |
| 47 | 2.71 to 2.82 | 1.51 | 0.37 | 0.984 | F 59% |
| 48 | 2.75 to 2.87 | 1.57 | 0.34 | 0.983 | F 58% |
| 49 | 2.77 to 2.91 | 1.56 | 0.30 | 0.983 | F 58% |
| 50 | 2.80 to 2.97 | 1.57 | 0.30 | 0.982 | F 56% |
| 51 | 2.86 to 2.99 | 1.62 | 0.34 | 0.982 | F 58% |
| 52 | 2.92 to 3.03 | 1.55 | 0.41 | 0.981 | F 60% |
| 53 | 2.95 to 3.07 | 1.51 | 0.45 | 0.981 | F 57% |
| 54 | 2.98 to 3.10 | 1.62 | 0.35 | 0.981 | F 59% |
| 55 | 3.04 to 3.14 | 1.86 | 0.35 | 0.980 | F 66% |
| 56 | 3.07 to 3.18 | 1.80 | 0.36 | 0.979 | F 59% |
| 57 | 3.13 to 3.27 | 1.69 | 0.35 | 0.978 | F 60% |
| 58 | 3.18 to 3.30 | 1.85 | 0.23 | 0.978 | F 62% |
| 59 | 3.20 to 3.39 | 1.70 | 0.23 | 0.977 | F 62% |
| 60 | 3.25 to 3.43 | 1.83 | 0.38 | 0.977 | F 62% |
| 61 | 3.31 to 3.47 | 1.90 | 0.40 | 0.976 | F 62% |
| 62 | 3.33 to 3.52 | 2.16 | 0.27 | 0.975 | F 69% |
| 63 | 3.38 to 3.60 | 2.10 | 0.34 | 0.975 | F 62% |
| 64 | 3.43 to 3.62 | 2.16 | 0.28 | 0.974 | F 63% |
| 65 | 3.47 to 3.67 | 2.30 | 0.27 | 0.973 | F 63% |
| 66 | 3.52 to 3.72 | 2.36 | 0.21 | 0.973 | F 63% |
| 67 | 3.59 to 3.74 | 2.35 | 0.28 | 0.972 | F 68% |
| 68 | 3.61 to 3.82 | 2.52 | 0.24 | 0.971 | F 74% |
| 69 | 3.66 to 3.91 | 2.52 | 0.28 | 0.970 | F 77% |
| 70 | 3.84 to 4.00 | 2.55 | 0.25 | 0.968 | F 77% |
| 71 | 3.93 to 4.11 | 2.57 | 0.29 | 0.966 | F 80% |
| 72 | 3.98 to 4.14 | 2.65 | 0.23 | 0.965 | F 81% |
| 73 | 4.03 to 4.21 | 2.55 | 0.19 | 0.964 | F 81% |
| 74 | 4.05 to 4.30 | 2.58 | 0.29 | 0.963 | F 79% |
| 75 | 4.21 to 4.39 | 2.61 | 0.18 | 0.961 | F 80% |
| 76 | 4.30 to 4.50 | 2.61 | 0.19 | 0.960 | F 82% |
| 77 | 4.40 to 4.61 | 2.67 | 0.29 | 0.958 | F 73% |
| 78 | 4.53 to 4.70 | 2.67 | 0.29 | 0.956 | F 75% |
| 79 | 4.57 to 4.74 | 2.66 | 0.23 | 0.955 | F 75% |
| 80 | 4.66 to 4.82 | 2.62 | 0.24 | 0.954 | F 74% |
| 81 | 4.73 to 4.89 | 2.45 | 0.42 | 0.952 | F 73% |
| 82 | 4.80 to 4.96 | 2.49 | 0.34 | 0.951 | F 72% |
| 83 | 4.88 to 5.10 | 2.49 | 0.27 | 0.949 | F 77% |
| 84 | 4.95 to 5.17 | 2.46 | 0.22 | 0.947 | F 79% |
| 85 | 5.03 to 5.21 | 2.42 | 0.27 | 0.946 | F 78% |
| 86 | 5.09 to 5.31 | 2.39 | 0.24 | 0.944 | F 76% |
| 87 | 5.27 to 5.45 | 2.07 | 0.39 | 0.941 | F 73% |
| 88 | 5.34 to 5.58 | 2.41 | 0.46 | 0.939 | F 77% |
| 89 | 5.41 to 5.74 | 2.46 | 0.38 | 0.937 | F 78% |
| 90 | 5.48 to 5.76 | 2.56 | 0.25 | 0.935 | F 81% |
| 91 | 5.66 to 6.36 | 1.74 | 0.46 | 0.928 | F 62% |
| 92 | 5.77 to 6.46 | 1.65 | 0.16 | 0.923 | F 59% |
| 93 | 6.40 to 6.83 | 1.26 | 0.23 | 0.910 | F 67% |
| 94 | 6.68 to 6.84 | 1.13 | 0.13 | 0.908 | F 70% |
| 95 | 6.78 to 7.04 | 1.20 | 0.16 | 0.904 | F 71% |
| 96 | 6.88 to 7.19 | 1.13 | 0.16 | 0.901 | F 72% |
| 97 | 7.15 to 7.48 | 1.28 | 0.24 | 0.894 | F 78% |
| 98 | 7.23 to 7.55 | 1.27 | 0.13 | 0.891 | F 79% |
| 99 | 7.36 to 7.64 | 1.26 | 0.12 | 0.888 | F 83% |
| 100 | 7.38 to 7.75 | 1.18 | 0.17 | 0.885 | F 78% |
| 101 | 7.52 to 8.02 | 1.13 | 0.11 | 0.880 | F 68% |
| 102 | 7.85 to 8.20 | 1.25 | 0.13 | 0.872 | F 70% |
| 103 | 8.16 to 8.54 | 1.22 | 0.09 | 0.866 | F 71% |
| 104 | 8.24 to 8.72 | 1.28 | 0.06 | 0.859 | F 70% |
| 105 | 9.38 to 9.71 | 0.38 | 0.03 | 0.827 | F 87% |
| 106 | 9.52 to 9.74 | 0.37 | 0.03 | 0.824 | F 88% |
| 107 | 9.64 to 9.82 | 0.39 | 0.02 | 0.821 | F 88% |
| 108 | 9.66 to 9.95 | 0.39 | 0.03 | 0.819 | F 88% |
| 109 | 10.61 to 10.68 | 0.24 | 0.03 | 0.790 | F 100% |
| 110 | 10.70 to 10.79 | 0.34 | 0.02 | 0.786 | F 100% |
| 111 | 10.87 to 10.99 | 0.30 | 0.02 | 0.780 | F 100% |
| 112 | 10.94 to 11.08 | 0.32 | 0.02 | 0.777 | F 100% |
| 113 | 11.08 to 11.19 | 0.39 | 0.02 | 0.772 | F 100% |
| 114 | 11.23 to 11.38 | 0.43 | 0.03 | 0.767 | F 100% |
| 115 | 11.39 to 11.52 | 0.46 | 0.04 | 0.761 | F 100% |
| 116 | 11.62 to 11.84 | 0.31 | 0.29 | 0.752 | F 84% |
| 117 | 11.78 to 11.95 | 0.25 | 0.29 | 0.747 | F 79% |
| 118 | 11.91 to 12.06 | 0.04 | 0.02 | 0.742 | F 66% |
| 119 | 12.02 to 12.21 | 0.03 | 0.02 | 0.738 | F 65% |
| 120 | 12.07 to 12.30 | 0.08 | 0.01 | 0.735 | F 65% |
| 121 | 12.51 to 13.00 | 0.54 | 0.01 | 0.715 | F 70% |
| 122 | 12.74 to 13.09 | 0.55 | 0.00 | 0.707 | F 71% |
| 123 | 13.10 to 13.29 | 0.55 | 0.00 | 0.698 | F 71% |
| 124 | 13.16 to 13.32 | 0.57 | 0.01 | 0.696 | F 71% |
| 125 | 15.39 to 15.45 | 0.13 | 0.00 | 0.617 | F 92% |
| 126 | 15.47 to 15.60 | 0.16 | 0.01 | 0.612 | F 92% |
| 127 | 15.66 to 15.72 | 0.19 | 0.01 | 0.606 | F 93% |
| 128 | 15.72 to 15.80 | 0.18 | 0.01 | 0.604 | F 92% |
| 129 | 15.87 to 15.94 | 0.12 | 0.03 | 0.598 | F 92% |
| 130 | 15.92 to 15.95 | 0.15 | 0.02 | 0.598 | F 92% |
| 131 | 15.94 to 16.02 | 0.13 | 0.02 | 0.596 | F 92% |
| 132 | 16.00 to 16.03 | 0.15 | 0.03 | 0.595 | F 93% |
| 133 | 16.00 to 16.10 | 0.12 | 0.02 | 0.593 | F 93% |
| 134 | 16.09 to 16.12 | 0.11 | 0.01 | 0.591 | F 93% |
| 135 | 16.13 to 16.17 | 0.20 | 0.00 | 0.590 | F 92% |
| 136 | 16.16 to 16.22 | 0.20 | 0.00 | 0.588 | F 91% |
| 137 | 16.38 to 16.53 | 0.05 | 0.01 | 0.579 | F 57% |
| 138 | 16.47 to 16.56 | 0.07 | 0.01 | 0.576 | F 58% |
| 139 | 16.57 to 16.64 | 0.14 | 0.05 | 0.573 | F 60% |
| 140 | 16.58 to 16.65 | 0.11 | 0.03 | 0.573 | F 59% |
| 141 | 16.61 to 16.73 | 0.14 | 0.06 | 0.570 | F 58% |
| 142 | 16.68 to 16.81 | 0.19 | 0.04 | 0.568 | F 58% |
| 143 | 16.76 to 16.92 | 0.19 | 0.02 | 0.565 | F 57% |
| 144 | 16.80 to 16.96 | 0.21 | 0.01 | 0.562 | F 57% |
| 145 | 17.13 to 17.43 | 0.34 | 0.01 | 0.549 | F 51% |
| 146 | 17.26 to 17.53 | 0.42 | 0.02 | 0.544 | F 51% |
| 147 | 17.52 to 17.69 | 0.39 | 0.01 | 0.536 | O 53% |
| 148 | 17.61 to 17.80 | 0.51 | 0.02 | 0.533 | O 53% |
| 149 | 23.40 to 23.42 | 0.16 | 0.00 | 0.348 | F 99% |
| 150 | 23.41 to 23.43 | 0.17 | 0.00 | 0.347 | F 99% |
| 151 | 23.44 to 23.46 | 0.19 | 0.00 | 0.347 | F 98% |
| 152 | 23.45 to 23.47 | 0.19 | 0.00 | 0.346 | F 98% |
| 153 | 23.48 to 23.54 | 0.25 | 0.00 | 0.345 | F 65% |
| 154 | 23.52 to 23.56 | 0.25 | 0.00 | 0.344 | F 63% |
| 155 | 23.55 to 23.58 | 0.25 | 0.00 | 0.343 | F 64% |
| 156 | 23.55 to 23.64 | 0.25 | 0.00 | 0.343 | F 63% |
| 157 | 28.68 to 29.16 | 0.11 | 0.00 | 0.214 | B 82% |
| 158 | 28.70 to 29.45 | 0.11 | 0.01 | 0.212 | B 82% |
| 159 | 29.27 to 29.63 | 0.08 | 0.06 | 0.203 | B 82% |
| 160 | 29.32 to 29.66 | 0.06 | 0.05 | 0.201 | B 82% |
| 161 | 29.61 to 29.89 | −0.01 | 0.05 | 0.198 | B 82% |
| 162 | 29.65 to 29.91 | 0.01 | 0.05 | 0.197 | B 82% |
| 163 | 29.86 to 30.32 | 0.00 | 0.01 | 0.191 | B 82% |
| 164 | 29.93 to 30.48 | 0.01 | 0.01 | 0.190 | B 82% |
| 165 | 30.72 to 31.36 | −0.01 | 0.02 | 0.175 | B 80% |
| 166 | 30.86 to 31.54 | 0.00 | 0.05 | 0.171 | B 80% |
| 167 | 31.37 to 31.70 | 0.08 | 0.02 | 0.166 | B 79% |
| 168 | 31.60 to 31.84 | 0.10 | 0.02 | 0.163 | B 80% |
| 169 | 31.83 to 32.32 | 0.16 | 0.09 | 0.158 | B 78% |
| 170 | 32.01 to 32.44 | 0.19 | 0.10 | 0.155 | B 78% |
| 171 | 32.14 to 32.56 | 0.28 | 0.10 | 0.153 | B 76% |
| 172 | 32.40 to 32.80 | 0.26 | 0.07 | 0.150 | B 77% |
| 173 | 32.53 to 32.92 | 0.32 | 0.07 | 0.147 | B 77% |
| 174 | 32.73 to 33.06 | 0.30 | 0.09 | 0.145 | B 77% |
| 175 | 32.92 to 33.32 | 0.22 | 0.06 | 0.142 | B 79% |
| 176 | 33.06 to 33.50 | 0.19 | 0.07 | 0.140 | B 79% |
| 177 | 33.31 to 33.87 | 0.27 | 0.04 | 0.135 | B 79% |
| 178 | 33.51 to 34.72 | 0.32 | 0.05 | 0.130 | B 77% |
| 179 | 33.97 to 34.76 | 0.32 | 0.02 | 0.125 | B 79% |
| 180 | 34.09 to 35.85 | 0.25 | 0.03 | 0.120 | B 79% |

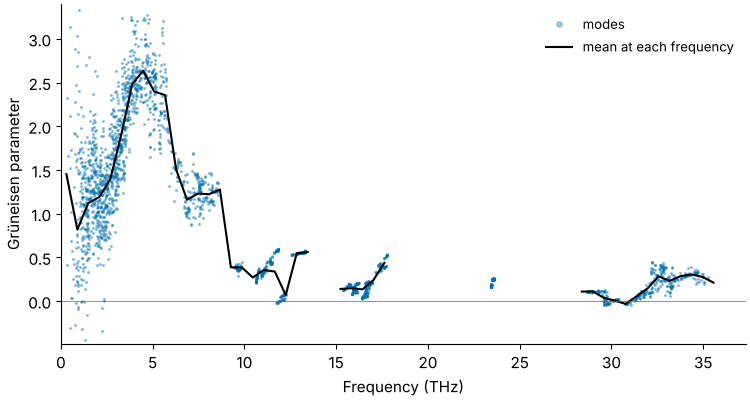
The volume Grüneisen parameters of 2,500 modes of S2 picked at random from the mesh, of which 26 lie outside the plot. A positive one softens as the crystal swells. Modes with a negative one hold 3.0% of the heat capacity at 300 K.

#### Expansion to first order

Warming at a fixed cell builds up a thermal pressure, positive in compression, whose slope with temperature is Σ c·γᵢ/V over the modes, where c is a mode's heat capacity. Letting the cell yield turns that into α = S·Σ c·γ/V. At 300 K, Cv = 2.2764 k per atom and V = 12.908 Å³ per atom, so Cv/V = 2.4348 MPa/K.

| Direction | γ, weighted by heat capacity | Thermal pressure's slope (MPa/K) | α (10⁻⁶/K) |
| --- | --- | --- | --- |
| xx | 1.317 | 3.206 | 47.10 |
| yy | 1.432 | 3.488 | 38.94 |
| zz | 0.969 | 2.359 | −12.10 |
| yz | 0.000 | 0.000 | 0.00 |
| xz | −0.031 | −0.077 | 30.07 |
| xy | 0.000 | 0.000 | 0.00 |

The first three add up to a volume coefficient of 73.9×10⁻⁶/K, and the shears are engineering strains. The tensor's principal values are −15.7, 38.9, 50.7×10⁻⁶/K. Zero-point motion alone swells the static cell by 0.91% in volume. The heat capacity at constant pressure adds T·V·α·C·α, which is 0.0718 k per atom at 300 K.

| T (K) | γ = αBV/Cv | α along a (10⁻⁶/K) | along b | along c | α volume | Volume over the static one (%) | Cp (J/(K mol of atoms)) |
| --- | --- | --- | --- | --- | --- | --- | --- |
| 30 | 1.395 | 21.60 | 11.65 | −3.80 | 18.39 | 0.932 | 4.127 |
| 40 | 1.451 | 27.32 | 17.40 | −3.80 | 27.17 | 0.955 | 5.870 |
| 50 | 1.494 | 31.55 | 22.06 | −3.27 | 34.88 | 0.986 | 7.328 |
| 75 | 1.537 | 38.06 | 29.32 | −1.15 | 48.80 | 1.092 | 10.001 |
| 100 | 1.521 | 41.40 | 32.94 | 0.78 | 57.13 | 1.225 | 11.870 |
| 125 | 1.481 | 43.27 | 34.95 | 2.20 | 62.32 | 1.375 | 13.341 |
| 150 | 1.434 | 44.43 | 36.20 | 3.21 | 65.76 | 1.536 | 14.579 |
| 200 | 1.346 | 45.80 | 37.63 | 4.50 | 69.95 | 1.876 | 16.603 |
| 250 | 1.276 | 46.58 | 38.44 | 5.26 | 72.38 | 2.232 | 18.211 |
| 300 | 1.221 | 47.10 | 38.94 | 5.76 | 73.95 | 2.598 | 19.524 |
| 350 | 1.179 | 47.47 | 39.28 | 6.12 | 75.04 | 2.971 | 20.608 |
| 400 | 1.147 | 47.74 | 39.52 | 6.38 | 75.84 | 3.348 | 21.507 |
| 450 | 1.121 | 47.95 | 39.70 | 6.59 | 76.44 | 3.729 | 22.258 |
| 500 | 1.101 | 48.12 | 39.84 | 6.75 | 76.91 | 4.112 | 22.891 |
| 600 | 1.073 | 48.35 | 40.02 | 6.98 | 77.57 | 4.885 | 23.894 |

Under 30 K the mesh is too coarse for the few modes that count. By 700 K the strain from warming has passed 1.7% in the mean or 3% in one direction, and a theory of first order gives no value.

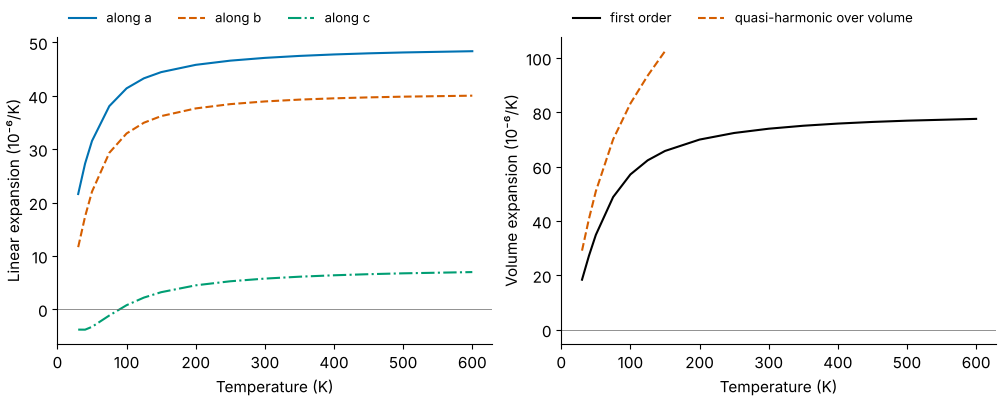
The coefficients of thermal expansion of S2, along the conventional cell's axes to first order (left) and of its volume (right). The first-order curves end before the strain from warming passes 1.7% in the mean or 3% in one direction. The quasi-harmonic curve ends where its least free energy leaves the volumes in the fit, or at 1,000 K.

#### The quasi-harmonic approximation over volume

At each of these volumes the cell's shape and the atoms were relaxed in the static potential, and the phonons were calculated again. Energies are in meV per atom, the static one being measured from the static minimum.

| Change (%) | Volume (Å³/atom) | Static energy | Static pressure (GPa) | Lowest mode (THz) | Mean (THz) | Phonons' free energy at 0 K | 300 K | 600 K | 900 K | In the fit |
| --- | --- | --- | --- | --- | --- | --- | --- | --- | --- | --- |
| −3.5 | 12.457 | 2.24 | 1.685 | 0.11 | 10.896 | 67.59 | 20.65 | −89.80 | −236.31 | yes |
| −2.0 | 12.650 | 0.69 | 0.890 | 0.12 | 10.808 | 67.05 | 19.26 | −92.38 | −240.12 | yes |
| −1.0 | 12.779 | 0.17 | 0.423 | 0.10 | 10.750 | 66.69 | 18.27 | −94.25 | −242.88 | yes |
| 0.0 | 12.908 | 0.00 | 0.000 | 0.11 | 10.703 | 66.39 | 17.51 | −95.67 | −244.97 | yes |
| 1.0 | 13.037 | 0.16 | −0.379 | 0.10 | 10.655 | 66.10 | 16.59 | −97.41 | −247.56 | yes |
| 2.0 | 13.166 | 0.60 | −0.710 | 0.10 | 10.604 | 65.78 | 15.45 | −99.60 | −250.82 | yes |
| 3.5 | 13.360 | 1.72 | −1.133 | 0.10 | 10.550 | 65.45 | 14.48 | −101.42 | −253.50 | no |
| 5.0 | 13.554 | 3.30 | −1.470 | 0.06 | 10.499 | 65.13 | 13.28 | −103.74 | −256.96 | no |
| 7.0 | 13.812 | 5.94 | −1.774 | 0.08 | 10.447 | 64.81 | 11.84 | −106.54 | −261.13 | no |
| 9.5 | 14.135 | 9.57 | −1.557 | 1.89i | 10.415 | 64.68 | 12.86 | −102.88 | −254.19 | no |

Modes that are imaginary or under 0.1 THz are left out of the sums, and take their entropy with them. So the fit uses the longest run of volumes round the static one in which a real lowest mode keeps a third of its frequency, the share that is left out changes by under 0.05%, the cell relaxed, and the results lie on smooth curves.

The static energy is fitted by a third-order Birch–Murnaghan curve, which gives the calculated pressures within 0.01 GPa, and the phonons' free energy by a parabola, which misses it at 300 K by at most 0.105 meV per atom. Their sum F is least at the equilibrium volume. There B = V·∂²F/∂V², α = (∂s/∂V)/B with s the entropy, and Cp = Cv + T·V·B·α².

| T (K) | Volume (Å³/atom) | B (GPa) | α volume (10⁻⁶/K) | The same to first order | Cp (J/(K mol of atoms)) |
| --- | --- | --- | --- | --- | --- |
| 0 | 13.0335 | 38.4 | 0.0 | 0.0 | 0.000 |
| 50 | 13.0486 | 37.3 | 50.9 | 34.9 | 7.477 |
| 75 | 13.0685 | 36.3 | 70.0 | 48.8 | 10.167 |
| 100 | 13.0937 | 35.1 | 83.2 | 57.1 | 12.055 |
| 125 | 13.1226 | 33.9 | 93.5 | 62.3 | 13.558 |
| 150 | 13.1549 | 32.6 | 102.5 | 65.8 | 14.844 |

By 200 K the least free energy has left the volumes in the fit, and no value is given.

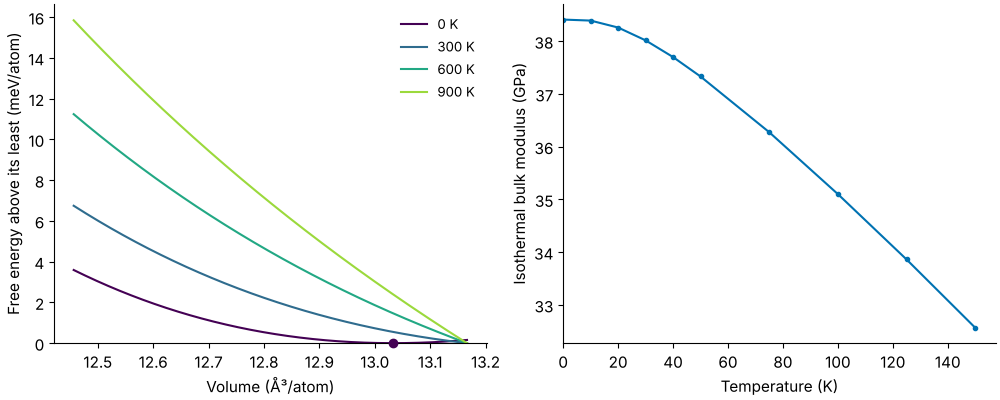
The fitted quasi-harmonic free energy of S2 against volume, each curve measured from its own lowest value, with a dot on each minimum that lies inside the range (left). The bulk modulus is the curvature at the minimum (right).

#### Error bars

The first-order calculation was repeated with a supercell of 1320 atoms, a mesh of 6×6×4 and strains of ±1.0%. Its lowest mode is 0.02 THz. At 300 K the two runs give the following.

| Run | α along a (10⁻⁶/K) | along b | along c | α volume | γ = αBV/Cv | Static B (GPa) | Cp (J/(K mol of atoms)) | Entropy (J/(K mol of atoms)) |
| --- | --- | --- | --- | --- | --- | --- | --- | --- |
| Main | 47.10 | 38.94 | 5.76 | 73.95 | 1.22 | 40.21 | 19.52 | 28.53 |
| Repeated | 46.59 | 32.91 | 24.70 | 82.06 | 1.35 | 40.07 | 19.59 | 28.52 |

The route over volume ends at 150 K, so the two theories' difference there is carried to 300 K in proportion to the temperature.

| Value | Source | Arithmetic | Change |
| --- | --- | --- | --- |
| Volume expansion, first order (10⁻⁶/K) | supercell, mesh and strain | 82.06 − 73.95 | 8.11 |
| Volume expansion, first order (10⁻⁶/K) | the two theories | (102.47 − 65.76) × 300/150 | 73.42 |
| Grüneisen parameter, αBV/Cv | supercell, mesh and strain | 1.35 − 1.22 | 0.13 |
| Grüneisen parameter, αBV/Cv | the two theories | 73.42 × 0.0165, which is BV/Cv in 10⁶ K | 1.21 |
| Cp (J/(K mol of atoms)) | supercell, mesh and strain | 19.59 − 19.52 | 0.07 |
| Cp (J/(K mol of atoms)) | the expansion's bar | 2 × 73.87/105.34 × 0.60, which is Cp − Cv; 105.34 is the sum of the principal expansions without their signs | 0.84 |
| Vibrational entropy (J/(K mol of atoms)) | supercell, mesh and strain | 28.52 − 28.53 | −0.01 |
| Static bulk modulus (GPa) | supercell, mesh and strain | 40.07 − 40.21 | −0.14 |

A value's bar is the root of the sum of the squares of its changes, and at least one in the last place that is printed.

### The polymorph's values

| At 300 K | Value | Error bar | The bar covers |
| --- | --- | --- | --- |
| Volume expansion, first order (10⁻⁶/K) | 73.9 | ±73.9 | supercell, mesh and strain; the two theories |
| Grüneisen parameter, αBV/Cv | 1.22 | ±1.22 | supercell, mesh and strain; the two theories |
| Cp (J/(K mol of atoms)) | 19.52 | ±0.84 | supercell, mesh and strain; the expansion's bar |
| Vibrational entropy (J/(K mol of atoms)) | 28.53 | ±0.01 | supercell, mesh and strain |
| Static bulk modulus (GPa) | 40.2 | ±0.1 | supercell, mesh and strain |
| Cp (J/(g K)) | 0.472 | ±0.020 | supercell, mesh and strain; the expansion's bar |
| Debye temperature of the hot limit, from the mean square frequency (K) | 915 | not calculated | nothing |

The linear expansion of S2 at 300 K, to first order and in 10⁻⁶/K, is:

| Run | Along a | Along b | Along c | Least principal value | Middle | Greatest |
| --- | --- | --- | --- | --- | --- | --- |
| Main | 47.1 | 38.9 | 5.8 | −15.7 | 38.9 | 50.7 |
| Repeated with other settings | 46.6 | 32.9 | 24.7 | −8.3 | 32.9 | 57.4 |

As a test, six supercells were drawn from the harmonic phonons' own distribution of displacements, with zero-point motion. This is the rms force that the harmonic constants miss in them, as a share of the whole, at the first of 100, 300 and 600 K where it passes 40%. The test's supercell is smaller than the phonons', and has harmonic constants of its own. A large share need not shift an element's mean frequency much.

| T (K) | All atoms of S2 | B | O | F | Ag |
| --- | --- | --- | --- | --- | --- |
| 300 | 35% | 25% | 31% | 41% | 45% |
| 600 | 55% | 32% | 43% | 62% | 71% |

No bar covers anharmonicity beyond the quasi-harmonic level or the functional's error. Even at 100 K the two routes give 57.1 and 83.2 × 10⁻⁶/K for S2, so their difference may be partly numerical. In S2 55% of the rms force at 600 K isn't harmonic, so its values at that temperature and above are rough. For Ag in S2 45% of the rms force isn't harmonic at 300 K, so that element's motion is rough from there. No separate long-range electric term is added to the phonons, so the splitting of longitudinal from transverse optical modes is missing at Γ and rough near it. Values above room temperature assume that the phase survives.

## Thermal conductivity of the lattice of polymorph S2

The phonons here are calculated in the learned interatomic potential that was used for the structure search.

Phonons carry heat in two ways. Each mode travels as a particle until it is scattered, which gives κ = Σ c·v·v·τ/V from its heat capacity c, group velocity v and lifetime τ. Where branches lie closer together than their widths, heat also passes between them like a wave. That second part, the coherence, comes from the terms of the Green–Kubo formula that join two different branches at one wave vector, each weighted by a Lorentzian of their difference in frequency with the sum of their widths. It is negligible in simple crystals, but its share grows with temperature, and it can dominate in large or soft cells. Both need the modes' widths, and so the cubic part of the energy.

### Polymorph S2

The structure (60 atoms in the primitive cell) is at rest in the potential, and its harmonic constants come from a supercell of 3120 atoms.

#### How anharmonic it is

Six supercells were drawn at each temperature from the harmonic phonons' own distribution of displacements, with zero-point motion and without modes under 0.3 THz. The measure is the rms of the force that the harmonic constants miss, over the rms of the whole force. The test's supercell is smaller than the phonons', and has harmonic constants of its own. Perturbation theory is taken here to be rough where that passes 0.4.

| T (K) | All atoms | B | O | F | Ag |
| --- | --- | --- | --- | --- | --- |
| 100 | 0.240 | 0.222 | 0.224 | 0.259 | 0.280 |
| 300 | 0.347 | 0.249 | 0.313 | 0.407 | 0.453 |
| 600 | 0.550 | 0.321 | 0.427 | 0.616 | 0.710 |

#### Third-order force constants

Each atom of the primitive cell was moved by ±0.03 Å along each axis, together with each atom within 4.98 Å of it, in a supercell of 240 atoms. That took 83,520 supercells. From the force F on a third atom, Φ = −[F(+,+) − F(+,−) − F(−,+) + F(−,−)]/(4h²), where h is the step. The constants were kept for the 43,056 ordered sets of three atoms, the first in the primitive cell, that all lie within that range of one another. They should not depend on the order of the three, and averaging over the orders changed them by 0.50%. They should also sum to zero over any one atom, since moving the whole crystal costs nothing. The cut-off breaks that rule slightly, and restoring it changed them by 0.39%.

#### Widths

A mode decays into two others, or merges with one, at a rate given by the golden rule, and its width is that rate over 2π. The sum runs over a mesh of 60 wave vectors, of which 21 are distinct, with tetrahedra for the conservation of energy. Natural isotopes add a width that doesn't depend on temperature. Widths here are full widths in THz, and a lifetime is τ = 1/(2π × width). These are the optical modes at Γ. The rule fails for a mode that is wider than its frequency, and overstates the isotopes' width in a flat branch. No separate long-range electric term is added to the phonons, so the splitting of longitudinal from transverse optical modes is missing at Γ and rough near it.

| Mode | THz | Width at 100 K | 300 K | 600 K | From isotopes | Lifetime at 300 K (ps) |
| --- | --- | --- | --- | --- | --- | --- |
| 4 | 0.41 | 0.0530 | 0.1680 | 0.3381 | 0.0000 | 0.947 |
| 5 | 0.78 | 0.0489 | 0.1586 | 0.3198 | 0.0000 | 1.00 |
| 6 | 1.01 | 0.0257 | 0.0853 | 0.1725 | 0.0000 | 1.86 |
| 7 | 1.02 | 0.0310 | 0.1043 | 0.2115 | 0.0001 | 1.53 |
| 8 | 1.11 | 0.0502 | 0.1658 | 0.3351 | 0.0001 | 0.959 |
| 9 | 1.19 | 0.0734 | 0.2387 | 0.4815 | 0.0001 | 0.666 |
| 10 | 1.22 | 0.0716 | 0.2331 | 0.4704 | 0.0001 | 0.683 |
| 11 | 1.23 | 0.0401 | 0.1287 | 0.2592 | 0.0001 | 1.24 |
| 12 | 1.32 | 0.0215 | 0.0706 | 0.1426 | 0.0001 | 2.25 |
| 13 | 1.32 | 0.0490 | 0.1616 | 0.3267 | 0.0001 | 0.984 |
| 14 | 1.37 | 0.0482 | 0.1572 | 0.3173 | 0.0001 | 1.01 |
| 15 | 1.37 | 0.0335 | 0.1114 | 0.2253 | 0.0002 | 1.43 |
| 16 | 1.47 | 0.0623 | 0.2069 | 0.4183 | 0.0001 | 0.769 |
| 17 | 1.49 | 0.0347 | 0.1124 | 0.2271 | 0.0002 | 1.41 |
| 18 | 1.50 | 0.0607 | 0.2022 | 0.4087 | 0.0001 | 0.787 |
| 19 | 1.60 | 0.0691 | 0.2226 | 0.4488 | 0.0001 | 0.715 |
| 20 | 1.63 | 0.0484 | 0.1562 | 0.3149 | 0.0002 | 1.02 |
| 21 | 1.65 | 0.1017 | 0.3393 | 0.6861 | 0.0002 | 0.469 |
| 22 | 1.75 | 0.0454 | 0.1471 | 0.2967 | 0.0001 | 1.08 |
| 23 | 1.81 | 0.0420 | 0.1356 | 0.2733 | 0.0002 | 1.17 |
| 24 | 1.83 | 0.0559 | 0.1807 | 0.3644 | 0.0002 | 0.880 |
| 25 | 1.84 | 0.0507 | 0.1607 | 0.3233 | 0.0002 | 0.989 |
| 26 | 1.85 | 0.1059 | 0.3351 | 0.6742 | 0.0001 | 0.475 |
| 27 | 1.92 | 0.0851 | 0.2731 | 0.5504 | 0.0005 | 0.582 |
| 28 | 1.97 | 0.0635 | 0.2062 | 0.4160 | 0.0002 | 0.771 |
| 29 | 1.97 | 0.0632 | 0.2053 | 0.4142 | 0.0002 | 0.774 |
| 30 | 1.98 | 0.0529 | 0.1711 | 0.3453 | 0.0002 | 0.929 |
| 31 | 2.01 | 0.0717 | 0.2279 | 0.4596 | 0.0002 | 0.698 |
| 32 | 2.05 | 0.0631 | 0.2019 | 0.4066 | 0.0002 | 0.788 |
| 33 | 2.11 | 0.0945 | 0.3095 | 0.6246 | 0.0002 | 0.514 |
| 34 | 2.11 | 0.0685 | 0.2216 | 0.4468 | 0.0002 | 0.718 |
| 35 | 2.14 | 0.0643 | 0.2038 | 0.4104 | 0.0003 | 0.780 |
| 36 | 2.18 | 0.0873 | 0.2746 | 0.5521 | 0.0001 | 0.579 |
| 37 | 2.18 | 0.0575 | 0.1834 | 0.3693 | 0.0002 | 0.867 |
| 38 | 2.20 | 0.1132 | 0.3514 | 0.7058 | 0.0002 | 0.453 |
| 39 | 2.27 | 0.0392 | 0.1266 | 0.2557 | 0.0002 | 1.26 |
| 40 | 2.31 | 0.0497 | 0.1565 | 0.3147 | 0.0003 | 1.02 |
| 41 | 2.38 | 0.0666 | 0.2090 | 0.4201 | 0.0003 | 0.760 |
| 42 | 2.39 | 0.0711 | 0.2245 | 0.4519 | 0.0001 | 0.709 |
| 43 | 2.44 | 0.0568 | 0.1762 | 0.3541 | 0.0005 | 0.901 |
| 44 | 2.49 | 0.1038 | 0.3285 | 0.6609 | 0.0002 | 0.484 |
| 45 | 2.59 | 0.0905 | 0.2884 | 0.5811 | 0.0001 | 0.552 |
| 46 | 2.62 | 0.0768 | 0.2422 | 0.4872 | 0.0001 | 0.657 |
| 47 | 2.73 | 0.1238 | 0.3808 | 0.7641 | 0.0000 | 0.418 |
| 48 | 2.82 | 0.1598 | 0.4951 | 0.9940 | 0.0000 | 0.321 |
| 49 | 2.85 | 0.1448 | 0.4483 | 0.9002 | 0.0001 | 0.355 |
| 50 | 2.95 | 0.0996 | 0.3009 | 0.6027 | 0.0003 | 0.528 |
| 51 | 3.00 | 0.2083 | 0.6510 | 1.3081 | 0.0000 | 0.244 |
| 52 | 3.01 | 0.1373 | 0.4296 | 0.8640 | 0.0000 | 0.370 |
| 53 | 3.02 | 0.1584 | 0.4860 | 0.9750 | 0.0001 | 0.327 |
| 54 | 3.04 | 0.1522 | 0.4659 | 0.9345 | 0.0001 | 0.341 |
| 55 | 3.08 | 0.1070 | 0.3231 | 0.6472 | 0.0001 | 0.492 |
| 56 | 3.12 | 0.1057 | 0.3247 | 0.6519 | 0.0001 | 0.490 |
| 57 | 3.18 | 0.1149 | 0.3527 | 0.7080 | 0.0001 | 0.451 |
| 58 | 3.29 | 0.1010 | 0.3085 | 0.6186 | 0.0001 | 0.516 |
| 59 | 3.31 | 0.1164 | 0.3729 | 0.7559 | 0.0002 | 0.427 |
| 60 | 3.41 | 0.1319 | 0.4031 | 0.8089 | 0.0003 | 0.394 |
| 61 | 3.44 | 0.1279 | 0.3917 | 0.7881 | 0.0001 | 0.406 |
| 62 | 3.52 | 0.1413 | 0.4276 | 0.8568 | 0.0001 | 0.372 |
| 63 | 3.53 | 0.1369 | 0.4162 | 0.8346 | 0.0004 | 0.382 |
| 64 | 3.60 | 0.1691 | 0.5096 | 1.0206 | 0.0000 | 0.312 |
| 65 | 3.64 | 0.2244 | 0.6745 | 1.3504 | 0.0002 | 0.236 |
| 66 | 3.72 | 0.2134 | 0.6275 | 1.2534 | 0.0001 | 0.254 |
| 67 | 3.73 | 0.1776 | 0.5329 | 1.0668 | 0.0001 | 0.299 |
| 68 | 3.78 | 0.1895 | 0.5755 | 1.1537 | 0.0001 | 0.277 |
| 69 | 3.79 | 0.1518 | 0.4531 | 0.9066 | 0.0001 | 0.351 |
| 70 | 3.82 | 0.1723 | 0.5235 | 1.0495 | 0.0001 | 0.304 |
| 71 | 3.94 | 0.1238 | 0.3689 | 0.7384 | 0.0000 | 0.431 |
| 72 | 3.96 | 0.1949 | 0.5727 | 1.1440 | 0.0001 | 0.278 |
| 73 | 4.03 | 0.1119 | 0.3403 | 0.6851 | 0.0001 | 0.468 |
| 74 | 4.03 | 0.1351 | 0.4073 | 0.8170 | 0.0000 | 0.391 |
| 75 | 4.31 | 0.2251 | 0.6556 | 1.3103 | 0.0002 | 0.243 |
| 76 | 4.34 | 0.1231 | 0.3590 | 0.7186 | 0.0000 | 0.443 |
| 77 | 4.57 | 0.1838 | 0.5629 | 1.1329 | 0.0002 | 0.283 |
| 78 | 4.65 | 0.2083 | 0.6188 | 1.2417 | 0.0002 | 0.257 |
| 79 | 4.66 | 0.1921 | 0.5601 | 1.1208 | 0.0003 | 0.284 |
| 80 | 4.66 | 0.1921 | 0.5638 | 1.1302 | 0.0003 | 0.282 |
| 81 | 4.82 | 0.2162 | 0.6378 | 1.2760 | 0.0001 | 0.249 |
| 82 | 4.86 | 0.1772 | 0.5476 | 1.1062 | 0.0002 | 0.291 |
| 83 | 4.87 | 0.1757 | 0.5326 | 1.0721 | 0.0001 | 0.299 |
| 84 | 4.94 | 0.2403 | 0.6804 | 1.3556 | 0.0001 | 0.234 |
| 85 | 5.10 | 0.2238 | 0.6543 | 1.3078 | 0.0003 | 0.243 |
| 86 | 5.12 | 0.2363 | 0.6715 | 1.3376 | 0.0002 | 0.237 |
| 87 | 5.30 | 0.1617 | 0.5106 | 1.0309 | 0.0001 | 0.312 |
| 88 | 5.54 | 0.2854 | 0.7922 | 1.5739 | 0.0001 | 0.201 |
| 89 | 5.62 | 0.1922 | 0.5860 | 1.1759 | 0.0000 | 0.272 |
| 90 | 5.72 | 0.1531 | 0.4622 | 0.9265 | 0.0000 | 0.344 |
| 91 | 6.12 | 0.1045 | 0.3232 | 0.6506 | 0.0003 | 0.492 |
| 92 | 6.32 | 0.2314 | 0.6927 | 1.3972 | 0.0001 | 0.230 |
| 93 | 6.38 | 0.1696 | 0.5133 | 1.0344 | 0.0001 | 0.310 |
| 94 | 6.79 | 0.1995 | 0.5808 | 1.1666 | 0.0006 | 0.274 |
| 95 | 6.97 | 0.1766 | 0.5444 | 1.1015 | 0.0001 | 0.292 |
| 96 | 7.16 | 0.1457 | 0.4057 | 0.8067 | 0.0000 | 0.392 |
| 97 | 7.29 | 0.1263 | 0.3594 | 0.7178 | 0.0006 | 0.442 |
| 98 | 7.30 | 0.1362 | 0.3808 | 0.7577 | 0.0001 | 0.418 |
| 99 | 7.34 | 0.1222 | 0.3613 | 0.7259 | 0.0004 | 0.440 |
| 100 | 7.35 | 0.1295 | 0.3671 | 0.7333 | 0.0000 | 0.433 |
| 101 | 7.52 | 0.1179 | 0.3336 | 0.6648 | 0.0005 | 0.476 |
| 102 | 8.20 | 0.1682 | 0.4794 | 0.9654 | 0.0002 | 0.332 |
| 103 | 8.20 | 0.2141 | 0.5780 | 1.1485 | 0.0002 | 0.275 |
| 104 | 8.57 | 0.1790 | 0.4873 | 0.9729 | 0.0009 | 0.326 |
| 105 | 9.36 | 0.1157 | 0.2966 | 0.5846 | 0.0000 | 0.537 |
| 106 | 9.71 | 0.1067 | 0.2765 | 0.5458 | 0.0006 | 0.574 |
| 107 | 9.73 | 0.0916 | 0.2328 | 0.4578 | 0.0003 | 0.683 |
| 108 | 9.85 | 0.1323 | 0.3293 | 0.6466 | 0.0001 | 0.483 |
| 109 | 10.61 | 0.0167 | 0.0507 | 0.1032 | 0.0000 | 3.14 |
| 110 | 10.79 | 0.0155 | 0.0420 | 0.0844 | 0.0000 | 3.79 |
| 111 | 10.87 | 0.0122 | 0.0564 | 0.1221 | 0.0000 | 2.82 |
| 112 | 10.93 | 0.0177 | 0.0504 | 0.1013 | 0.0000 | 3.16 |
| 113 | 11.20 | 0.0185 | 0.0580 | 0.1192 | 0.0000 | 2.74 |
| 114 | 11.23 | 0.0264 | 0.1251 | 0.2699 | 0.0000 | 1.27 |
| 115 | 11.49 | 0.0208 | 0.1001 | 0.2162 | 0.0000 | 1.59 |
| 116 | 11.70 | 0.1195 | 0.2930 | 0.5763 | 0.0004 | 0.542 |
| 117 | 11.86 | 0.0563 | 0.2879 | 0.6237 | 0.0000 | 0.553 |
| 118 | 12.05 | 0.0983 | 0.2614 | 0.5240 | 0.0023 | 0.604 |
| 119 | 12.17 | 0.1019 | 0.2618 | 0.5300 | 0.0037 | 0.599 |
| 120 | 12.22 | 0.1012 | 0.2699 | 0.5493 | 0.0029 | 0.583 |
| 121 | 12.50 | 0.0703 | 0.2015 | 0.4098 | 0.0000 | 0.790 |
| 122 | 12.92 | 0.0754 | 0.1917 | 0.3889 | 0.0010 | 0.826 |
| 123 | 13.24 | 0.1902 | 0.4886 | 0.9905 | 0.0022 | 0.324 |
| 124 | 13.33 | 0.1959 | 0.5326 | 1.0801 | 0.0001 | 0.299 |
| 125 | 15.39 | 0.1302 | 0.2608 | 0.4937 | 0.0000 | 0.610 |
| 126 | 15.61 | 0.1535 | 0.3077 | 0.5839 | 0.0000 | 0.517 |
| 127 | 15.66 | 0.1381 | 0.2695 | 0.5107 | 0.0000 | 0.591 |
| 128 | 15.79 | 0.0286 | 0.0572 | 0.1126 | 0.0210 | 2.04 |
| 129 | 15.87 | 0.0252 | 0.0550 | 0.1137 | 0.0192 | 2.14 |
| 130 | 15.92 | 0.0194 | 0.0393 | 0.0782 | 0.0152 | 2.92 |
| 131 | 15.94 | 0.0257 | 0.0539 | 0.1103 | 0.0146 | 2.32 |
| 132 | 15.99 | 0.0283 | 0.0658 | 0.1442 | 0.0093 | 2.12 |
| 133 | 16.00 | 0.0608 | 0.1152 | 0.2186 | 0.0106 | 1.27 |
| 134 | 16.12 | 0.0439 | 0.0896 | 0.1788 | 0.0033 | 1.71 |
| 135 | 16.13 | 0.0347 | 0.0682 | 0.1310 | 0.0000 | 2.33 |
| 136 | 16.22 | 0.0294 | 0.0601 | 0.1179 | 0.0000 | 2.65 |
| 137 | 16.38 | 0.0566 | 0.1549 | 0.3270 | 0.0000 | 1.03 |
| 138 | 16.56 | 0.0621 | 0.1924 | 0.4201 | 0.0217 | 0.743 |
| 139 | 16.58 | 0.1436 | 0.3255 | 0.6436 | 0.0161 | 0.466 |
| 140 | 16.59 | 0.0641 | 0.1726 | 0.3638 | 0.0571 | 0.693 |
| 141 | 16.69 | 0.0832 | 0.2325 | 0.4990 | 0.0125 | 0.650 |
| 142 | 16.81 | 0.0920 | 0.2250 | 0.4580 | 0.0220 | 0.644 |
| 143 | 16.83 | 0.1390 | 0.2926 | 0.5709 | 0.0152 | 0.517 |
| 144 | 16.95 | 0.0544 | 0.1253 | 0.2540 | 0.0095 | 1.18 |
| 145 | 17.12 | 0.0504 | 0.1126 | 0.2224 | 0.0000 | 1.41 |
| 146 | 17.32 | 0.0540 | 0.1122 | 0.2158 | 0.0080 | 1.32 |
| 147 | 17.68 | 0.0773 | 0.1856 | 0.3643 | 0.0566 | 0.657 |
| 148 | 17.80 | 0.0648 | 0.1414 | 0.2721 | 0.0000 | 1.13 |
| 149 | 23.41 | 0.0120 | 0.0226 | 0.0448 | 0.0000 | 7.04 |
| 150 | 23.42 | 0.0064 | 0.0159 | 0.0351 | 0.0001 | 9.93 |
| 151 | 23.46 | 0.0100 | 0.0190 | 0.0375 | 0.0002 | 8.29 |
| 152 | 23.46 | 0.0467 | 0.0738 | 0.1310 | 0.0015 | 2.11 |
| 153 | 23.48 | 0.1598 | 0.2474 | 0.4336 | 0.0000 | 0.643 |
| 154 | 23.56 | 0.1150 | 0.1784 | 0.3122 | 0.0722 | 0.635 |
| 155 | 23.57 | 0.1282 | 0.1970 | 0.3434 | 0.0762 | 0.583 |
| 156 | 23.60 | 0.1324 | 0.2057 | 0.3602 | 0.0317 | 0.670 |
| 157 | 28.68 | 0.4310 | 0.7281 | 1.3019 | 0.1859 | 0.174 |
| 158 | 28.82 | 0.1571 | 0.3762 | 0.7342 | 1.6593 | 0.0782 |
| 159 | 29.53 | 0.1543 | 0.2474 | 0.4367 | 1.9985 | 0.0709 |
| 160 | 29.60 | 0.0965 | 0.1766 | 0.3251 | 2.9402 | 0.0511 |
| 161 | 29.68 | 0.0513 | 0.1478 | 0.2983 | 1.2549 | 0.113 |
| 162 | 29.73 | 0.0507 | 0.1548 | 0.3148 | the rule fails | none |
| 163 | 29.85 | 0.2938 | 0.4877 | 0.8669 | 0.3381 | 0.193 |
| 164 | 30.00 | 0.1923 | 0.3639 | 0.6706 | 2.0280 | 0.0665 |
| 165 | 30.70 | 0.1371 | 0.4566 | 0.9434 | 0.0000 | 0.349 |
| 166 | 31.00 | 0.1364 | 0.4648 | 0.9643 | 0.7838 | 0.127 |
| 167 | 31.37 | 0.1699 | 0.5995 | 1.2538 | 0.0994 | 0.228 |
| 168 | 31.68 | 0.1811 | 0.4436 | 0.8724 | the rule fails | none |
| 169 | 31.83 | 0.1433 | 0.4898 | 1.0210 | 0.0000 | 0.325 |
| 170 | 32.10 | 0.1383 | 0.3781 | 0.7490 | 0.4466 | 0.193 |
| 171 | 32.11 | 0.1400 | 0.3659 | 0.7162 | 0.3072 | 0.236 |
| 172 | 32.63 | 0.1318 | 0.3390 | 0.6606 | 0.6408 | 0.162 |
| 173 | 32.70 | 0.1128 | 0.3133 | 0.6214 | 1.0271 | 0.119 |
| 174 | 32.85 | 0.0985 | 0.2437 | 0.4706 | 0.7499 | 0.160 |
| 175 | 33.05 | 0.1774 | 0.3870 | 0.7252 | 0.5551 | 0.169 |
| 176 | 33.20 | 0.3186 | 0.7591 | 1.4436 | 0.7411 | 0.106 |
| 177 | 33.32 | 0.2030 | 0.4706 | 0.8929 | 0.5791 | 0.152 |
| 178 | 33.50 | 0.2354 | 0.4008 | 0.7021 | 0.1958 | 0.267 |
| 179 | 34.65 | 0.2291 | 0.4978 | 0.9238 | 0.6336 | 0.141 |
| 180 | 35.33 | 0.2742 | 0.5699 | 1.0444 | 0.0915 | 0.241 |

Over the whole mesh at 300 K, with the branches numbered by frequency and the means weighted by heat capacity:

| Branch | Mean THz | Heat capacity (kJ/(m³ K)) | Mean speed (km/s) | Mean width (THz) | Particle conductivity (mW/(m K)) |
| --- | --- | --- | --- | --- | --- |
| 1 | 0.60 | 17.5 | 0.895 | 0.0588 | 20.1 |
| 2 | 0.68 | 17.5 | 0.828 | 0.0709 | 20.0 |
| 3 | 0.78 | 17.5 | 0.689 | 0.1103 | 6.7 |
| 4 | 0.85 | 17.8 | 0.517 | 0.0950 | 4.2 |
| 5 | 0.92 | 17.8 | 0.526 | 0.1084 | 7.5 |
| 6 | 0.98 | 17.8 | 0.513 | 0.1100 | 7.3 |
| 7 | 1.04 | 17.8 | 0.361 | 0.1170 | 1.3 |
| 8 | 1.11 | 17.8 | 0.382 | 0.1316 | 1.7 |
| 9 | 1.16 | 17.8 | 0.405 | 0.1404 | 1.8 |
| 10 | 1.20 | 17.8 | 0.365 | 0.1342 | 1.5 |
| 11 | 1.24 | 17.8 | 0.357 | 0.1463 | 1.1 |
| 12 | 1.28 | 17.8 | 0.350 | 0.1475 | 1.2 |
| 13 | 1.32 | 17.8 | 0.364 | 0.1510 | 1.0 |
| 14 | 1.38 | 17.8 | 0.330 | 0.1487 | 1.3 |
| 15 | 1.41 | 17.8 | 0.392 | 0.1611 | 1.6 |
| 16 | 1.45 | 17.7 | 0.315 | 0.1659 | 0.8 |
| 17 | 1.49 | 17.7 | 0.277 | 0.1764 | 0.6 |
| 18 | 1.53 | 17.7 | 0.335 | 0.1800 | 0.8 |
| 19 | 1.60 | 17.7 | 0.370 | 0.1748 | 0.9 |
| 20 | 1.65 | 17.7 | 0.369 | 0.1759 | 0.9 |
| 21 | 1.69 | 17.7 | 0.376 | 0.1940 | 1.1 |
| 22 | 1.73 | 17.7 | 0.520 | 0.1730 | 2.7 |
| 23 | 1.76 | 17.7 | 0.316 | 0.1947 | 0.6 |
| 24 | 1.80 | 17.7 | 0.303 | 0.1914 | 0.6 |
| 25 | 1.84 | 17.7 | 0.333 | 0.2169 | 0.7 |
| 26 | 1.88 | 17.7 | 0.362 | 0.2269 | 1.4 |
| 27 | 1.92 | 17.7 | 0.305 | 0.2353 | 0.5 |
| 28 | 1.96 | 17.7 | 0.300 | 0.2180 | 0.5 |
| 29 | 1.99 | 17.7 | 0.264 | 0.2217 | 0.3 |
| 30 | 2.03 | 17.7 | 0.252 | 0.2215 | 0.4 |
| 31 | 2.06 | 17.7 | 0.331 | 0.2227 | 0.7 |
| 32 | 2.10 | 17.7 | 0.362 | 0.2276 | 0.9 |
| 33 | 2.13 | 17.7 | 0.289 | 0.2160 | 0.5 |
| 34 | 2.17 | 17.6 | 0.265 | 0.2321 | 0.4 |
| 35 | 2.21 | 17.6 | 0.335 | 0.2290 | 0.6 |
| 36 | 2.25 | 17.6 | 0.356 | 0.2471 | 0.5 |
| 37 | 2.30 | 17.6 | 0.315 | 0.2656 | 0.4 |
| 38 | 2.35 | 17.6 | 0.376 | 0.2529 | 0.6 |
| 39 | 2.39 | 17.6 | 0.308 | 0.2444 | 0.5 |
| 40 | 2.43 | 17.6 | 0.358 | 0.2582 | 0.7 |
| 41 | 2.47 | 17.6 | 0.309 | 0.2686 | 0.5 |
| 42 | 2.51 | 17.6 | 0.428 | 0.2714 | 0.7 |
| 43 | 2.54 | 17.6 | 0.321 | 0.2830 | 0.5 |
| 44 | 2.59 | 17.6 | 0.337 | 0.2928 | 0.4 |
| 45 | 2.67 | 17.6 | 0.461 | 0.3093 | 0.8 |
| 46 | 2.72 | 17.5 | 0.350 | 0.3282 | 0.5 |
| 47 | 2.76 | 17.5 | 0.302 | 0.3766 | 0.3 |
| 48 | 2.80 | 17.5 | 0.266 | 0.3520 | 0.2 |
| 49 | 2.85 | 17.5 | 0.223 | 0.3615 | 0.2 |
| 50 | 2.88 | 17.5 | 0.269 | 0.3452 | 0.2 |
| 51 | 2.92 | 17.5 | 0.299 | 0.3927 | 0.3 |
| 52 | 2.96 | 17.5 | 0.263 | 0.3851 | 0.2 |
| 53 | 3.00 | 17.5 | 0.216 | 0.3900 | 0.2 |
| 54 | 3.04 | 17.5 | 0.321 | 0.3923 | 0.3 |
| 55 | 3.10 | 17.5 | 0.239 | 0.3892 | 0.2 |
| 56 | 3.13 | 17.5 | 0.290 | 0.3885 | 0.3 |
| 57 | 3.20 | 17.4 | 0.263 | 0.4149 | 0.2 |
| 58 | 3.24 | 17.4 | 0.236 | 0.4014 | 0.2 |
| 59 | 3.29 | 17.4 | 0.346 | 0.4035 | 0.4 |
| 60 | 3.34 | 17.4 | 0.321 | 0.4018 | 0.3 |
| 61 | 3.37 | 17.4 | 0.335 | 0.4001 | 0.3 |
| 62 | 3.43 | 17.4 | 0.280 | 0.4562 | 0.2 |
| 63 | 3.47 | 17.4 | 0.396 | 0.4673 | 0.4 |
| 64 | 3.52 | 17.4 | 0.345 | 0.4904 | 0.3 |
| 65 | 3.56 | 17.4 | 0.296 | 0.5090 | 0.2 |
| 66 | 3.62 | 17.3 | 0.346 | 0.5135 | 0.3 |
| 67 | 3.67 | 17.3 | 0.248 | 0.5334 | 0.1 |
| 68 | 3.73 | 17.3 | 0.329 | 0.4919 | 0.3 |
| 69 | 3.80 | 17.3 | 0.405 | 0.5063 | 0.4 |
| 70 | 3.92 | 17.3 | 0.413 | 0.5276 | 0.4 |
| 71 | 4.01 | 17.2 | 0.296 | 0.4845 | 0.3 |
| 72 | 4.07 | 17.2 | 0.316 | 0.4734 | 0.3 |
| 73 | 4.14 | 17.2 | 0.326 | 0.4838 | 0.3 |
| 74 | 4.21 | 17.2 | 0.495 | 0.5083 | 0.6 |
| 75 | 4.29 | 17.1 | 0.374 | 0.5598 | 0.3 |
| 76 | 4.37 | 17.1 | 0.295 | 0.4837 | 0.3 |
| 77 | 4.52 | 17.1 | 0.562 | 0.5781 | 0.6 |
| 78 | 4.60 | 17.0 | 0.321 | 0.5801 | 0.2 |
| 79 | 4.67 | 17.0 | 0.318 | 0.6197 | 0.2 |
| 80 | 4.74 | 17.0 | 0.387 | 0.5936 | 0.4 |
| 81 | 4.81 | 17.0 | 0.376 | 0.5948 | 0.3 |
| 82 | 4.89 | 16.9 | 0.346 | 0.5785 | 0.2 |
| 83 | 4.98 | 16.9 | 0.364 | 0.5756 | 0.3 |
| 84 | 5.06 | 16.9 | 0.363 | 0.5817 | 0.3 |
| 85 | 5.11 | 16.9 | 0.255 | 0.5772 | 0.1 |
| 86 | 5.21 | 16.8 | 0.432 | 0.5458 | 0.4 |
| 87 | 5.35 | 16.8 | 0.538 | 0.4932 | 0.7 |
| 88 | 5.45 | 16.7 | 0.536 | 0.5314 | 0.6 |
| 89 | 5.54 | 16.7 | 0.534 | 0.5383 | 0.8 |
| 90 | 5.64 | 16.7 | 0.564 | 0.5089 | 0.8 |
| 91 | 5.94 | 16.5 | 0.894 | 0.4438 | 2.2 |
| 92 | 6.17 | 16.4 | 1.020 | 0.5007 | 2.3 |
| 93 | 6.67 | 16.2 | 0.511 | 0.5221 | 0.6 |
| 94 | 6.77 | 16.2 | 0.330 | 0.5075 | 0.3 |
| 95 | 6.92 | 16.1 | 0.532 | 0.4677 | 0.7 |
| 96 | 7.02 | 16.1 | 0.653 | 0.4413 | 0.9 |
| 97 | 7.28 | 15.9 | 0.696 | 0.4115 | 1.5 |
| 98 | 7.38 | 15.9 | 0.548 | 0.3800 | 1.0 |
| 99 | 7.52 | 15.8 | 0.362 | 0.3624 | 0.4 |
| 100 | 7.60 | 15.8 | 0.446 | 0.4000 | 0.6 |
| 101 | 7.79 | 15.7 | 0.738 | 0.4144 | 1.3 |
| 102 | 8.07 | 15.5 | 0.561 | 0.4716 | 0.7 |
| 103 | 8.28 | 15.4 | 0.514 | 0.5421 | 0.5 |
| 104 | 8.49 | 15.3 | 0.590 | 0.5265 | 0.6 |
| 105 | 9.54 | 14.7 | 0.486 | 0.2814 | 0.9 |
| 106 | 9.62 | 14.7 | 0.364 | 0.2819 | 0.4 |
| 107 | 9.73 | 14.6 | 0.284 | 0.2618 | 0.5 |
| 108 | 9.77 | 14.6 | 0.346 | 0.2682 | 0.5 |
| 109 | 10.64 | 14.1 | 0.108 | 0.0460 | 0.3 |
| 110 | 10.75 | 14.0 | 0.142 | 0.0372 | 0.5 |
| 111 | 10.93 | 13.9 | 0.198 | 0.0635 | 0.6 |
| 112 | 11.01 | 13.9 | 0.286 | 0.0586 | 1.3 |
| 113 | 11.15 | 13.8 | 0.383 | 0.0549 | 2.3 |
| 114 | 11.29 | 13.7 | 0.437 | 0.1155 | 1.6 |
| 115 | 11.47 | 13.6 | 0.430 | 0.1184 | 1.4 |
| 116 | 11.73 | 13.4 | 0.423 | 0.3147 | 0.5 |
| 117 | 11.85 | 13.3 | 0.320 | 0.2738 | 0.3 |
| 118 | 12.00 | 13.2 | 0.331 | 0.2807 | 0.4 |
| 119 | 12.12 | 13.2 | 0.300 | 0.2530 | 0.3 |
| 120 | 12.19 | 13.1 | 0.285 | 0.2609 | 0.2 |
| 121 | 12.74 | 12.8 | 0.712 | 0.2163 | 1.8 |
| 122 | 12.96 | 12.6 | 0.598 | 0.2064 | 1.3 |
| 123 | 13.21 | 12.4 | 0.373 | 0.3571 | 0.4 |
| 124 | 13.27 | 12.4 | 0.234 | 0.3746 | 0.2 |
| 125 | 15.42 | 11.0 | 0.107 | 0.3237 | 0.0 |
| 126 | 15.53 | 10.9 | 0.183 | 0.2692 | 0.1 |
| 127 | 15.70 | 10.8 | 0.082 | 0.1456 | 0.0 |
| 128 | 15.76 | 10.8 | 0.099 | 0.0892 | 0.1 |
| 129 | 15.91 | 10.7 | 0.085 | 0.0825 | 0.1 |
| 130 | 15.93 | 10.7 | 0.051 | 0.0863 | 0.0 |
| 131 | 15.97 | 10.6 | 0.119 | 0.1036 | 0.1 |
| 132 | 16.01 | 10.6 | 0.036 | 0.1424 | 0.0 |
| 133 | 16.05 | 10.6 | 0.125 | 0.1064 | 0.1 |
| 134 | 16.10 | 10.5 | 0.053 | 0.1070 | 0.0 |
| 135 | 16.15 | 10.5 | 0.047 | 0.1236 | 0.0 |
| 136 | 16.19 | 10.5 | 0.084 | 0.0868 | 0.0 |
| 137 | 16.45 | 10.3 | 0.218 | 0.1582 | 0.2 |
| 138 | 16.53 | 10.3 | 0.169 | 0.1668 | 0.1 |
| 139 | 16.60 | 10.2 | 0.160 | 0.2834 | 0.1 |
| 140 | 16.61 | 10.2 | 0.125 | 0.2379 | 0.1 |
| 141 | 16.68 | 10.2 | 0.218 | 0.2421 | 0.1 |
| 142 | 16.75 | 10.1 | 0.266 | 0.2485 | 0.2 |
| 143 | 16.83 | 10.1 | 0.262 | 0.2630 | 0.2 |
| 144 | 16.90 | 10.0 | 0.217 | 0.2042 | 0.1 |
| 145 | 17.27 | 9.8 | 0.484 | 0.1712 | 0.8 |
| 146 | 17.39 | 9.7 | 0.425 | 0.1278 | 0.9 |
| 147 | 17.63 | 9.6 | 0.337 | 0.2670 | 0.3 |
| 148 | 17.72 | 9.5 | 0.332 | 0.1962 | 0.4 |
| 149 | 23.42 | 6.2 | 0.026 | 0.0261 | 0.0 |
| 150 | 23.42 | 6.2 | 0.022 | 0.0232 | 0.0 |
| 151 | 23.45 | 6.2 | 0.025 | 0.0237 | 0.0 |
| 152 | 23.46 | 6.2 | 0.035 | 0.0276 | 0.0 |
| 153 | 23.51 | 6.2 | 0.083 | 0.3432 | 0.0 |
| 154 | 23.55 | 6.1 | 0.068 | 0.3097 | 0.0 |
| 155 | 23.56 | 6.1 | 0.052 | 0.3174 | 0.0 |
| 156 | 23.59 | 6.1 | 0.095 | 0.2514 | 0.0 |
| 157 | 28.90 | 3.8 | 0.817 | 1.3375 | 0.1 |
| 158 | 29.01 | 3.8 | 1.053 | 1.1755 | 0.3 |
| 159 | 29.49 | 3.6 | 0.593 | 1.6506 | 0.1 |
| 160 | 29.53 | 3.6 | 0.500 | 1.7707 | 0.1 |
| 161 | 29.71 | 3.5 | 0.372 | 2.6876 | 0.0 |
| 162 | 29.76 | 3.5 | 0.288 | the rule fails | 0.0 |
| 163 | 30.07 | 3.4 | 0.522 | 2.1481 | 0.0 |
| 164 | 30.16 | 3.4 | 0.688 | 1.9863 | 0.1 |
| 165 | 30.97 | 3.1 | 1.013 | 1.0286 | 0.2 |
| 166 | 31.26 | 3.0 | 1.148 | 1.1417 | 0.3 |
| 167 | 31.56 | 3.0 | 0.611 | 1.5620 | 0.0 |
| 168 | 31.71 | 2.9 | 0.482 | the rule fails | 0.0 |
| 169 | 32.05 | 2.8 | 0.841 | 1.1183 | 0.2 |
| 170 | 32.23 | 2.8 | 0.719 | 1.1997 | 0.1 |
| 171 | 32.39 | 2.7 | 0.954 | 1.0836 | 0.2 |
| 172 | 32.58 | 2.7 | 0.567 | 1.2079 | 0.1 |
| 173 | 32.74 | 2.6 | 0.743 | 1.2158 | 0.1 |
| 174 | 32.90 | 2.6 | 0.545 | 1.2156 | 0.0 |
| 175 | 33.12 | 2.5 | 0.649 | 1.2059 | 0.1 |
| 176 | 33.26 | 2.5 | 0.627 | 1.0733 | 0.1 |
| 177 | 33.60 | 2.4 | 1.086 | 1.2308 | 0.2 |
| 178 | 33.98 | 2.3 | 1.766 | 0.7008 | 0.8 |
| 179 | 34.37 | 2.2 | 1.192 | 1.0908 | 0.2 |
| 180 | 34.72 | 2.1 | 2.219 | 0.9140 | 0.7 |

The heat capacity comes to 2.43 MJ/(m³ K), and the last column to 0.152 W/(m K). The mean mode moves at 0.37 km/s and has a width of 0.34 THz, against a mean spacing between branches of 35.85/180 = 0.20 THz. Weighted by the particle conductivity, the median speed is 0.86 km/s, the median lifetime 1.3 ps and the median mean free path 0.86 nm.

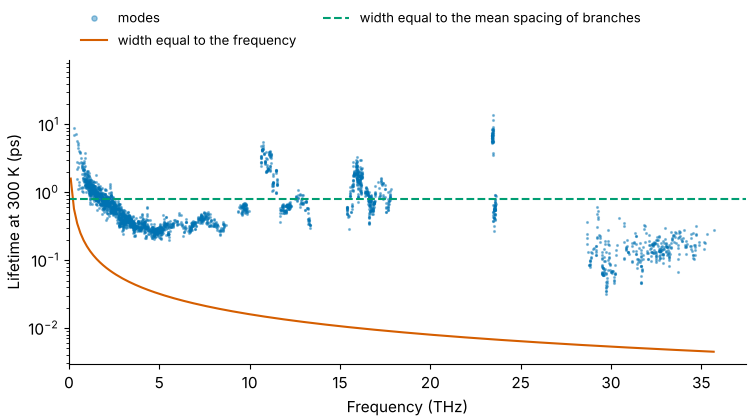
The lifetimes at 300 K of 2,500 modes of S2, picked at random from the mesh's distinct wave vectors. Modes below the dashed line overlap their neighbours, as do some above it where branches crowd. Below the solid line a mode would hardly oscillate, and none of those drawn lies there. The short lifetimes in flat branches from 29.7 THz up are probably artefacts of the rule for isotopes, which fails there.

#### The conductivity

Conductivities are in W/(m K). x, y and z are the Cartesian axes in which the conventional cell's unit vectors are a = (1.000, 0.000, 0.000), b = (0.000, −1.000, 0.000), c = (−0.361, 0.000, −0.932).

| T (K) | xx | yy | zz | yz | xz | xy | Mean as particles | Mean between branches | Mean in total | Width ÷ frequency, capped at 100%, mean by heat capacity |
| --- | --- | --- | --- | --- | --- | --- | --- | --- | --- | --- |
| 50 | 0.772 | 1.295 | 0.750 | 0.000 | −0.132 | 0.000 | 0.778 | 0.161 | 0.939 | 1.7% |
| 100 | 0.552 | 0.915 | 0.496 | 0.000 | −0.091 | 0.000 | 0.381 | 0.274 | 0.654 | 3.5% |
| 150 | 0.510 | 0.823 | 0.442 | 0.000 | −0.074 | 0.000 | 0.270 | 0.322 | 0.592 | 5.0% |
| 200 | 0.495 | 0.771 | 0.426 | 0.000 | −0.063 | 0.000 | 0.212 | 0.352 | 0.564 | 6.3% |
| 300 | 0.491 | 0.715 | 0.430 | 0.000 | −0.051 | 0.000 | 0.152 | 0.393 | 0.545 | 8.5% |
| 400 | 0.500 | 0.690 | 0.449 | 0.000 | −0.044 | 0.000 | 0.121 | 0.425 | 0.546 | 10.7% |
| 500 | 0.512 | 0.676 | 0.469 | 0.000 | −0.041 | 0.000 | 0.102 | 0.451 | 0.552 | 12.8% |
| 600 | 0.523 | 0.669 | 0.488 | 0.000 | −0.039 | 0.000 | 0.088 | 0.472 | 0.560 | 14.9% |
| 750 | 0.539 | 0.663 | 0.512 | 0.000 | −0.037 | 0.000 | 0.074 | 0.497 | 0.571 | 18.2% |
| 900 | 0.552 | 0.661 | 0.533 | 0.000 | −0.037 | 0.000 | 0.063 | 0.519 | 0.582 | 21.6% |

At 300 K the principal values are 0.401, 0.519 and 0.715, and the terms between branches give 72% of the mean. From 300 to 600 K the mean goes as T to the power 0.04, where particles with a classical heat capacity would give −1. The value at 50 K hangs on few modes, and is the least sure.

With the heat capacity C, the mean conductivity gives the diffusivity κ/C, which sets how fast a change of temperature spreads, and the effusivity √(κC), which sets how much heat a surface takes up.

| T (K) | κ (W/(m K)) | C (MJ/(m³ K)) | Diffusivity (mm²/s) | Effusivity (W √s/(m² K)) |
| --- | --- | --- | --- | --- |
| 100 | 0.654 | 1.51 | 0.434 | 990 |
| 300 | 0.545 | 2.43 | 0.224 | 1150 |
| 600 | 0.560 | 2.91 | 0.193 | 1280 |

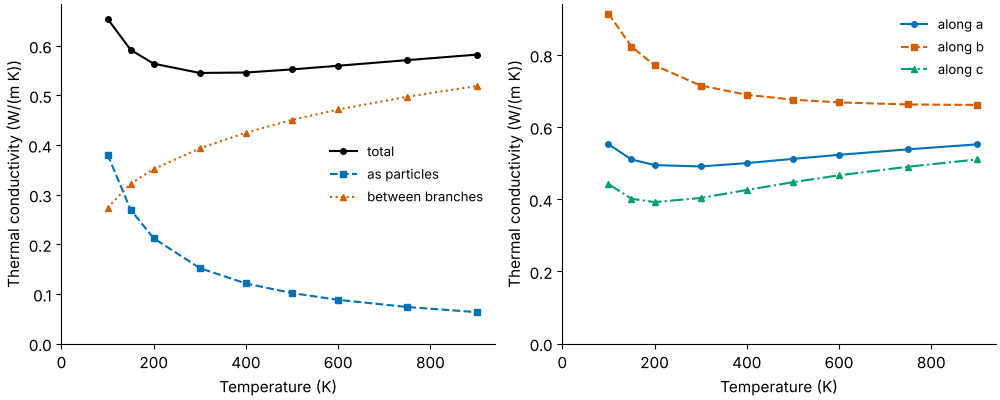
The lattice's thermal conductivity of S2, from the first run (on a mesh, with Lorentzian lines), as the mean over directions with its two parts (left), and in total along the conventional cell's axes (right).

#### Which phonons carry it

| Frequency (THz) | Particle conductivity at 300 K (mW/(m K)) |
| --- | --- |
| 0.00 to 1.78 | 86.7 |
| 1.78 to 3.57 | 18.6 |
| 3.57 to 5.35 | 6.7 |
| 5.35 to 7.14 | 9.6 |
| 7.14 to 8.92 | 6.7 |
| 8.92 to 10.71 | 2.6 |
| 10.71 to 12.49 | 9.4 |
| 12.49 to 14.28 | 3.7 |
| 14.28 to 16.06 | 0.5 |
| 16.06 to 17.84 | 3.5 |
| 17.84 to 19.63 | 0.0 |
| 19.63 to 21.41 | 0.0 |
| 21.41 to 23.20 | 0.0 |
| 23.20 to 24.98 | 0.1 |
| 24.98 to 26.77 | 0.0 |
| 26.77 to 28.55 | 0.0 |
| 28.55 to 30.34 | 0.7 |
| 30.34 to 32.12 | 0.8 |
| 32.12 to 33.90 | 1.1 |
| 33.90 to 35.69 | 1.4 |

| Mean free path up to (nm) | Share of the particle conductivity |
| --- | --- |
| 0.060 | 0.3% |
| 0.12 | 2.6% |
| 0.24 | 13.6% |
| 0.48 | 34.3% |
| 0.96 | 52.0% |
| 1.9 | 63.4% |
| 3.9 | 73.1% |
| 7.7 | 87.0% |

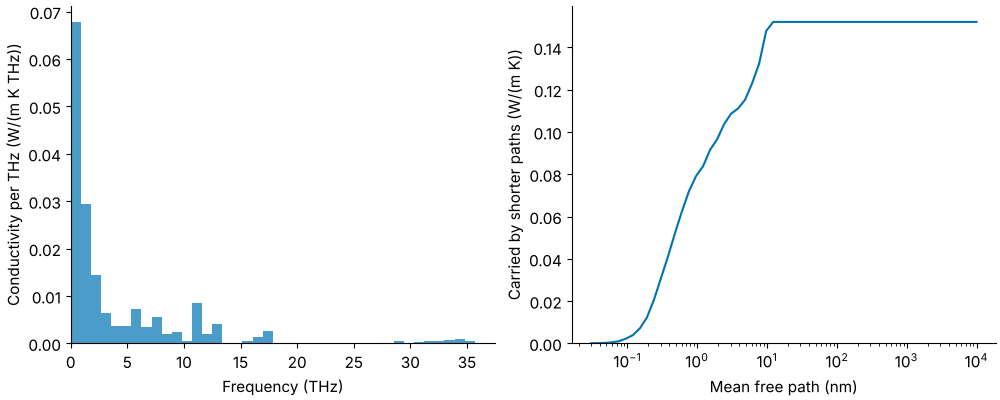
Which phonons of S2 carry the particle part of the conductivity at 300 K, by frequency (left) and accumulated over mean free path (right). Half of it comes from under 1.4 THz, and half from paths shorter than 0.86 nm.

Walls a distance L apart add a rate of about v/L to each mode. This is the mean conductivity with them, taking the terms between branches as unchanged, beside that of an isotopically pure crystal.

| T (K) | Large crystal | L = 10 nm | L = 30 nm | L = 100 nm | L = 1,000 nm | No isotopes |
| --- | --- | --- | --- | --- | --- | --- |
| 100 | 0.654 | 0.507 | 0.572 | 0.620 | 0.650 | 0.655 |
| 300 | 0.545 | 0.520 | 0.534 | 0.542 | 0.545 | 0.553 |
| 600 | 0.560 | 0.552 | 0.557 | 0.559 | 0.560 | unbounded in this theory |

#### Convergence

At 300 K, as means over directions in W/(m K):

| Run | Wave vectors | Range of the constants (Å) | As particles | Between branches | Total |
| --- | --- | --- | --- | --- | --- |
| Main | 60 | 4.98 | 0.152 | 0.393 | 0.545 |
| Coarser mesh | 24 | 4.98 | 0.112 | 0.402 | 0.514 |
| Coarser mesh and shorter range | 24 | 4.08 | 0.100 | 0.404 | 0.504 |

The runs' differences give an error bar on the mean at 300 K. Where the finer mesh gives more, what a mesh misses is taken to go as its spacing.

| Source | Arithmetic | Change (W/(m K)) |
| --- | --- | --- |
| Mesh, carried on to an endless one | (0.545 − 0.514)/(∛(60/24) − 1) | 0.087 |
| Range of the constants | 0.504 − 0.514 | −0.010 |

The root of the sum of their squares is 0.088 W/(m K).

A finite mesh misses the longest sound waves, and relaxation times treat collisions that keep the crystal momentum as if they resisted the flow. Both tend to make the value too low, and leaving out four-phonon scattering and defects makes it too high.

### The polymorph's values

At 300 K the mean is 0.55 ± 0.09 W/(m K). That bar is the mean's alone, and covers the mesh and the range of the third-order constants, but those constants weren't tested against DFT for S2. It doesn't cover the harmonic supercell's size, four-phonon scattering, the shift of frequencies with temperature or defects, which may matter more.

At 300 K S2 conducts 0.491, 0.715 and 0.404 W/(m K) along its conventional axes a, b and c. Half of its particle part comes from mean free paths under 0.86 nm, and grains of 30 nm would bring the mean down to 0.534 W/(m K).

A screw axis or glide plane pairs bands on the zone's faces. Where the mesh has points there, their heat can be counted as coherence, so that share may be too high and the particle part too low. The total is hardly affected, but the figures for grains and free paths rest on the particle part. The formula for the coherence counts beating within one layer, chain or molecular unit as flow, even where no force joins that unit to the next. So it can overstate the conductivity across weak bonds, and with it the mean, which the bar doesn't cover. In S2 the modes' widths at 300 K average 9% of their frequencies, counting none as over 100%, and modes wider than their frequency hold 0.0% of the heat capacity. The theory takes the widths to be small, so the value is far rougher than its bar. In S2 55% of the rms force at 600 K isn't harmonic, so its values at that temperature and above are rough. For Ag in S2 45% of the rms force isn't harmonic at 300 K, so that element's motion is rough from there. No separate long-range electric term is added to the phonons, so the splitting of longitudinal from transverse optical modes is missing at Γ and rough near it. The values are for a perfect crystal, and assume that the phase survives at each temperature.

The terms between branches here have Lorentzian lines, which overstate the pairs of modes that lie far apart in frequency. A rough test took the modes as damped oscillators instead, with 16 wave vectors, a small supercell and the widths found before. At 300 K it lowers the mean conductivity of S2 by 9%, or 12% in the worst direction. So the values with Lorentzians are probably too high by about that much, which their bars don't cover.

## Inelastic neutron scattering of polymorph S2

The phonons here are calculated in the learned interatomic potential that was used for the structure search.

A neutron that creates a phonon loses that phonon's energy, so the scattering at each momentum transfer Q maps the spectrum. For one mode of angular frequency ω and eigenvector e, the strength is |Σ b·exp(−Q·U·Q/2)·(Q·e)/√m|²·(n + 1)·ħ/(2ω). Σ runs over the primitive cell's N atoms, b is the natural element's coherent scattering length in pymatgen's table, U the atom's mean square displacement, m its mass and n the mode's occupation. The dynamical matrix is taken at Q with the atoms' positions in its phases, so e already holds the phase factor through which the atoms interfere. S(Q, E) is the sum of the strengths in an energy bin, averaged over the directions of Q, and divided by N and by the bin's width. Modes under 0.1 THz are left out.

### Polymorph S2

The phonons are the learned potential's, from a supercell of 3120 atoms. In each of 40 shells of Q, 0.25 1/Å thick, 100 vectors were drawn at random. The table gives S(Q, E) in thousandths of fm² per meV and atom, averaged over ranges of Q in 1/Å. Empty rows are skipped. Below the optical modes the scattering comes from few of the vectors, and is the least sure. Warming fills the low modes, but its thermal factor also weakens every one-phonon line, so the warm spectrum can lie under the cold one at high energies.

| Energy (meV) | 20 K, Q 0 to 2 | 20 K, Q 2 to 4 | 20 K, Q 4 to 6 | 20 K, Q 6 to 8 | 20 K, Q 8 to 10 | 300 K, Q 2 to 10 |
| --- | --- | --- | --- | --- | --- | --- |
| 0.0 to 2.6 | 1.3 | 27.2 | 88.5 | 117.3 | 188.3 | 358.4 |
| 2.6 to 5.2 | 4.6 | 75.5 | 184.6 | 290.8 | 460.7 | 530.8 |
| 5.2 to 7.8 | 4.9 | 56.6 | 145.4 | 239.0 | 369.3 | 291.2 |
| 7.8 to 10.5 | 5.5 | 55.0 | 137.6 | 230.0 | 348.3 | 216.4 |
| 10.5 to 13.1 | 6.3 | 54.2 | 131.1 | 217.4 | 314.9 | 157.8 |
| 13.1 to 15.7 | 6.2 | 43.0 | 103.9 | 170.2 | 259.5 | 107.6 |
| 15.7 to 18.3 | 4.4 | 27.5 | 68.4 | 110.9 | 169.7 | 62.6 |
| 18.3 to 20.9 | 4.5 | 22.1 | 58.4 | 93.8 | 141.9 | 51.2 |
| 20.9 to 23.5 | 3.0 | 16.2 | 42.3 | 67.1 | 104.2 | 34.8 |
| 23.5 to 26.1 | 0.8 | 4.3 | 11.9 | 19.0 | 28.2 | 9.7 |
| 26.1 to 28.8 | 1.3 | 6.6 | 19.0 | 30.4 | 42.9 | 14.1 |
| 28.8 to 31.4 | 1.4 | 8.3 | 21.2 | 35.1 | 50.4 | 15.1 |
| 31.4 to 34.0 | 1.0 | 5.1 | 15.8 | 24.6 | 36.7 | 10.9 |
| 34.0 to 36.6 | 0.6 | 2.7 | 8.6 | 14.3 | 20.9 | 6.0 |
| 36.6 to 39.2 | 0.1 | 0.3 | 0.9 | 1.7 | 2.0 | 0.6 |
| 39.2 to 41.8 | 1.0 | 5.2 | 14.5 | 25.1 | 32.2 | 9.0 |
| 41.8 to 44.4 | 0.3 | 1.8 | 5.6 | 8.9 | 11.5 | 2.7 |
| 44.4 to 47.1 | 1.1 | 6.3 | 16.3 | 28.8 | 35.7 | 7.8 |
| 47.1 to 49.7 | 0.9 | 4.2 | 13.1 | 22.3 | 28.6 | 6.7 |
| 49.7 to 52.3 | 0.7 | 3.4 | 9.8 | 16.5 | 21.4 | 5.6 |
| 52.3 to 54.9 | 0.7 | 3.2 | 11.0 | 16.8 | 23.2 | 5.8 |
| 54.9 to 57.5 | 0.1 | 0.7 | 2.7 | 4.4 | 5.8 | 1.5 |
| 62.7 to 65.3 | 0.5 | 2.6 | 13.1 | 17.1 | 25.8 | 5.5 |
| 65.3 to 68.0 | 1.1 | 5.0 | 26.3 | 34.0 | 50.5 | 10.6 |
| 68.0 to 70.6 | 1.1 | 5.6 | 24.9 | 34.1 | 53.7 | 13.0 |
| 70.6 to 73.2 | 0.6 | 2.6 | 9.3 | 13.6 | 21.8 | 5.4 |
| 73.2 to 75.8 | 0.1 | 0.5 | 1.7 | 2.9 | 3.7 | 1.1 |
| 96.7 to 99.3 | 1.9 | 3.9 | 16.0 | 27.5 | 33.4 | 8.2 |
| 117.6 to 120.2 | 0.1 | 1.3 | 2.5 | 5.7 | 7.3 | 2.1 |
| 120.2 to 122.9 | 0.3 | 3.9 | 5.2 | 12.3 | 16.4 | 4.8 |
| 122.9 to 125.5 | 0.3 | 3.4 | 5.2 | 12.1 | 15.6 | 4.6 |
| 125.5 to 128.1 | 0.1 | 0.9 | 1.2 | 3.0 | 4.0 | 1.0 |
| 128.1 to 130.7 | 0.2 | 2.1 | 2.7 | 6.4 | 9.0 | 2.1 |
| 130.7 to 133.3 | 0.2 | 3.1 | 4.1 | 10.0 | 13.7 | 3.3 |
| 133.3 to 135.9 | 0.3 | 3.8 | 5.5 | 14.2 | 17.8 | 4.8 |
| 135.9 to 138.5 | 0.3 | 3.0 | 4.2 | 10.7 | 14.3 | 3.6 |
| 138.5 to 141.2 | 0.1 | 1.7 | 2.1 | 6.0 | 7.5 | 1.9 |
| 141.2 to 143.8 | 0.1 | 1.5 | 2.0 | 4.9 | 6.4 | 1.7 |
| 143.8 to 146.4 | 0.0 | 0.4 | 0.6 | 1.5 | 1.5 | 0.4 |
| 146.4 to 149.0 | 0.0 | 0.1 | 0.0 | 0.2 | 0.2 | 0.1 |

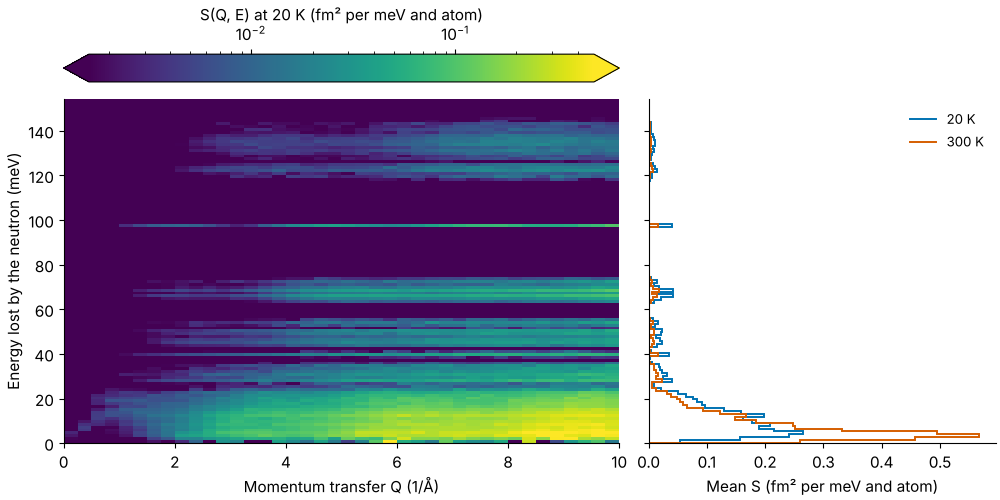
The coherent one-phonon scattering by a powder of S2 at 20 K (left, on a logarithmic scale), and its mean over Q from 2 to 10 1/Å at two temperatures (right). The speckle comes from sampling 100 vectors in each shell of Q.

These are the peaks of the mean spectrum at 20 K. A peak is a bin, 1.31 meV wide, that stands over three combined standard errors above the dip between it and any higher one. The search starts after the first bin that lies wholly above 0.1 THz, and at most the ten highest are listed.

| Energy (meV) | THz | S (fm² per meV and atom) | Standard error of S over ten batches of directions |
| --- | --- | --- | --- |
| 4.6 | 1.11 | 0.2642 | ±0.0043 |
| 8.5 | 2.05 | 0.2079 | ±0.0025 |
| 12.4 | 3.00 | 0.1973 | ±0.0020 |
| 28.1 | 6.79 | 0.0402 | ±0.0011 |
| 30.7 | 7.43 | 0.0319 | ±0.0008 |
| 39.9 | 9.64 | 0.0343 | ±0.0007 |
| 45.1 | 10.90 | 0.0233 | ±0.0006 |
| 66.0 | 15.96 | 0.0413 | ±0.0005 |
| 68.6 | 16.59 | 0.0411 | ±0.0009 |
| 97.4 | 23.54 | 0.0404 | ±0.0004 |

### Limits

As a test, six supercells were drawn from the harmonic phonons' own distribution of displacements, with zero-point motion. This is the rms force that the harmonic constants miss in them, as a share of the whole, at the first of 100, 300 and 600 K where it passes 40%. The test's supercell is smaller than the phonons', and has harmonic constants of its own. A large share need not shift an element's mean frequency much.

| T (K) | All atoms of S2 | B | O | F | Ag |
| --- | --- | --- | --- | --- | --- |
| 300 | 35% | 25% | 31% | 41% | 45% |
| 600 | 55% | 32% | 43% | 62% | 71% |

The bars cover the sampling alone. Incoherent scattering, absorption, scattering by several phonons and the modes' widths are left out, as is which Q and E an instrument can reach. In S2 55% of the rms force at 600 K isn't harmonic, so its values at that temperature and above are rough. For Ag in S2 45% of the rms force isn't harmonic at 300 K, so that element's motion is rough from there. No separate long-range electric term is added to the phonons, so the splitting of longitudinal from transverse optical modes is missing at Γ and rough near it. Neutrons are strongly absorbed by natural B, and that absorption is left out.

## Powder patterns and thermal motion of polymorph S2

DFT here is VASP in r²SCAN+rVV10.

The phonons here are calculated in the learned interatomic potential that was used for the structure search.

A powder pattern is how a laboratory would recognise the phase. The lines' places follow from the cell by Bragg's law, λ = 2d sin θ, and their strengths from the structure factor F = Σ f·exp(−2π² g·U·g)·exp(2πi g·r), summed over the atoms. Here g is the reciprocal vector of length 1/d, r an atom's place, U its tensor of mean square displacements, and f its scattering strength. For X-rays f starts at the atomic number and falls with sin θ/λ, and for neutrons it's a fixed length, which doesn't grow with the atomic number. Both come from standard tables for neutral, natural atoms. The wavelength is set to λ = 1.5406 Å (copper Kα₁) throughout.

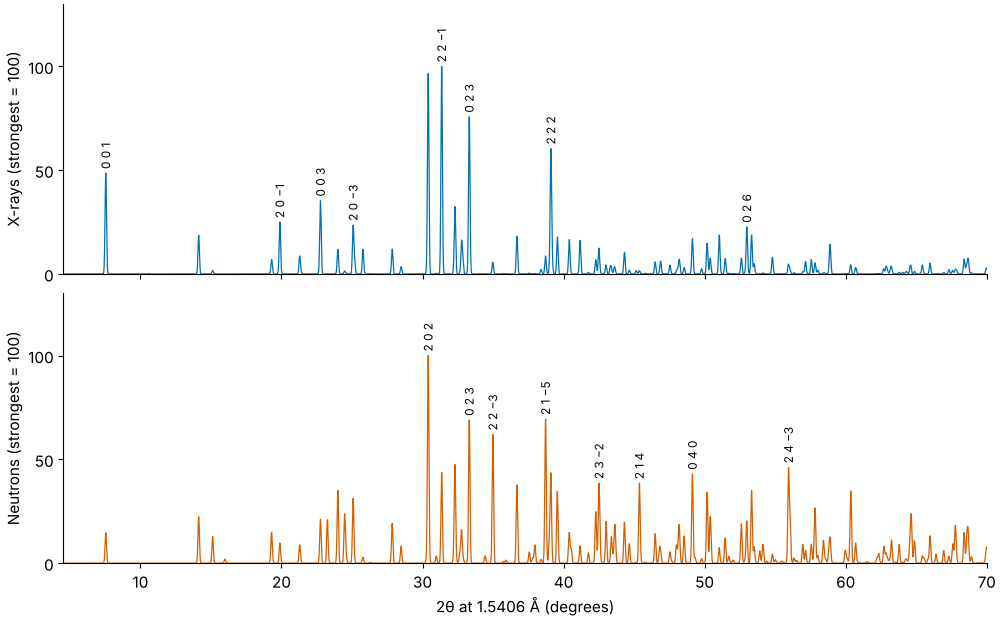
The calculated powder pattern of S2, for X-rays (top) and neutrons (bottom). Lines are given a full width of 0.12°, and some strong peaks are labelled, in the conventional cell of S2, by the reflection that adds the most at their top.

### Polymorph S2

DFT's static cell, in P2_1, has a = 8.787, b = 7.318 and c = 12.493 Å, with α = 90.0°, β = 110.0° and γ = 90.0°. The thermal strain comes from the learned potential's phonons in twelve strained cells. To first order it is the elastic compliance times Σ E·γ/V, where E is a mode's energy with its zero-point part, γ its Grüneisen tensor and V the volume. At 300 K that gives 1.55%, 1.27% and 0.31% along a, b and c. The cell then has a = 8.922, b = 7.411 and c = 12.529 Å, with α = 90.0°, β = 110.8° and γ = 90.0°, which is 2.6% larger in volume. The fractional coordinates are left as DFT's.

#### Thermal motion

An atom of mass m has U = Σ E·e·e*/(m·ω²), averaged over the mesh's wave vectors and summed over the branches, where E is a mode's energy with its zero-point part and e the atom's part of its eigenvector. These come from the learned potential's harmonic phonons, on a mesh of 8×8×6. A finite mesh misses a little of the longest waves' motion. At 300 K the distinct sites have the following, in Å², with B = 8π²U for the mean.

| Element and Wyckoff letter | x | y | z | Least U | Middle | Greatest | Mean U | B |
| --- | --- | --- | --- | --- | --- | --- | --- | --- |
| B a | 0.6061 | 0.2282 | 0.3469 | 0.0143 | 0.0145 | 0.0168 | 0.0152 | 1.20 |
| B a | 0.8906 | 0.7324 | 0.6551 | 0.0159 | 0.0164 | 0.0169 | 0.0164 | 1.29 |
| B a | 0.4663 | 0.2335 | 0.0060 | 0.0176 | 0.0181 | 0.0227 | 0.0195 | 1.54 |
| B a | 0.0011 | 0.7259 | 0.0255 | 0.0168 | 0.0236 | 0.0241 | 0.0215 | 1.70 |
| O a | 0.9076 | 0.7322 | 0.5464 | 0.0161 | 0.0178 | 0.0227 | 0.0189 | 1.49 |
| O a | 0.5928 | 0.2269 | 0.4562 | 0.0140 | 0.0165 | 0.0219 | 0.0175 | 1.38 |
| F a | 0.0435 | 0.7366 | 0.7455 | 0.0160 | 0.0380 | 0.0383 | 0.0308 | 2.43 |
| F a | 0.4525 | 0.2281 | 0.2575 | 0.0162 | 0.0328 | 0.0331 | 0.0274 | 2.16 |
| F a | 0.4796 | 0.2326 | 0.8970 | 0.0176 | 0.0383 | 0.0440 | 0.0333 | 2.63 |
| F a | 0.1495 | 0.7235 | 0.0067 | 0.0161 | 0.0370 | 0.0467 | 0.0333 | 2.63 |
| F a | 0.3093 | 0.5712 | 0.6712 | 0.0145 | 0.0252 | 0.0448 | 0.0282 | 2.22 |
| F a | 0.1909 | 0.0729 | 0.3271 | 0.0162 | 0.0266 | 0.0403 | 0.0277 | 2.19 |
| F a | 0.3794 | 0.0771 | 0.0166 | 0.0200 | 0.0260 | 0.0333 | 0.0264 | 2.09 |
| F a | 0.8722 | 0.7285 | 0.9230 | 0.0202 | 0.0277 | 0.0365 | 0.0281 | 2.22 |
| F a | 0.3770 | 0.3889 | 0.0154 | 0.0200 | 0.0260 | 0.0333 | 0.0264 | 2.09 |
| F a | 0.0068 | 0.0711 | 0.9093 | 0.0227 | 0.0304 | 0.0447 | 0.0326 | 2.58 |
| F a | 0.3108 | 0.8875 | 0.6700 | 0.0145 | 0.0252 | 0.0449 | 0.0282 | 2.23 |
| F a | 0.1965 | 0.3891 | 0.3295 | 0.0162 | 0.0266 | 0.0404 | 0.0277 | 2.19 |
| F a | 0.0927 | 0.2366 | 0.6877 | 0.0206 | 0.0322 | 0.0330 | 0.0286 | 2.26 |
| F a | 0.4085 | 0.7300 | 0.3112 | 0.0185 | 0.0245 | 0.0335 | 0.0255 | 2.01 |
| F a | 0.0020 | 0.3808 | 0.9078 | 0.0227 | 0.0305 | 0.0447 | 0.0327 | 2.58 |
| F a | 0.3831 | 0.7356 | 0.9081 | 0.0176 | 0.0287 | 0.0334 | 0.0266 | 2.10 |
| Ag a | 0.3027 | 0.5056 | 0.1753 | 0.0204 | 0.0246 | 0.0381 | 0.0277 | 2.19 |
| Ag a | 0.2077 | 0.0058 | 0.8181 | 0.0203 | 0.0242 | 0.0407 | 0.0284 | 2.24 |
| Ag a | 0.3024 | 0.9518 | 0.1735 | 0.0204 | 0.0246 | 0.0382 | 0.0278 | 2.19 |
| Ag a | 0.2034 | 0.4668 | 0.8212 | 0.0203 | 0.0241 | 0.0413 | 0.0286 | 2.25 |
| Ag a | 0.9996 | 0.4823 | 0.4995 | 0.0155 | 0.0214 | 0.0270 | 0.0213 | 1.68 |
| Ag a | 0.4987 | 0.9778 | 0.4997 | 0.0141 | 0.0210 | 0.0275 | 0.0209 | 1.65 |
| Ag a | 0.8272 | 0.2317 | 0.5998 | 0.0201 | 0.0245 | 0.0347 | 0.0264 | 2.09 |
| Ag a | 0.6742 | 0.7305 | 0.4026 | 0.0208 | 0.0243 | 0.0331 | 0.0261 | 2.06 |

| T (K) | Mean U of B | Mean U of O | Mean U of F | Mean U of Ag |
| --- | --- | --- | --- | --- |
| 0 | 0.0035 | 0.0035 | 0.0053 | 0.0026 |
| 100 | 0.0073 | 0.0074 | 0.0111 | 0.0090 |
| 200 | 0.0127 | 0.0126 | 0.0198 | 0.0174 |
| 300 | 0.0181 | 0.0182 | 0.0290 | 0.0259 |
| 400 | 0.0237 | 0.0238 | 0.0382 | 0.0345 |
| 600 | 0.0349 | 0.0352 | 0.0569 | 0.0516 |
| 900 | 0.0519 | 0.0525 | 0.0851 | 0.0773 |

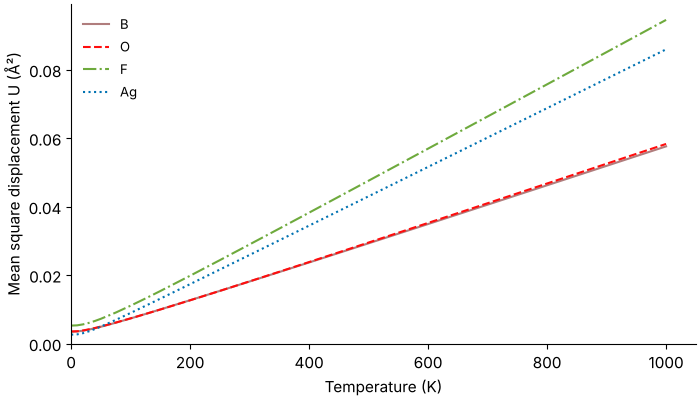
The harmonic mean square displacement along one direction in S2, averaged over directions and over each element's atoms. What remains at 0 K is zero-point motion.

#### The strongest X-ray line, worked through

For 2 2 −1, d = 2.8505 Å, so 2θ = 31.36° and sin θ/λ = 0.1754 per Å. Each element's sum is over its atoms in the calculated cell of 60, and holds their phases and thermal factors.

| Element | f (electrons) | Sum, real part | Imaginary part |
| --- | --- | --- | --- |
| B | 2.98 | −6.008 | 1.554 |
| O | 6.04 | 0.456 | −0.120 |
| F | 7.13 | 6.379 | −1.631 |
| Ag | 39.64 | −13.207 | 3.165 |

Adding f times each sum gives |F| = 507.0 electrons. The line's strength is |F|² times the number of equivalent reflections, 4, times the Lorentz and polarisation factor (1 + cos²2θ)/(sin²θ·cos θ) = 24.6. Neutrons have the same form without the factor 1 + cos²2θ.

#### Lines

From 2θ = 3.1° to 70°, 233 distinct reflections reach 1% of the strongest for X-rays or for neutrons. These are the 150 strongest. Reflections that overlap are listed apart.

| h k l | d (Å) | 2θ (°) | Equivalents | X-ray F (electrons) | X-ray strength (strongest = 100) | Neutron F (fm) | Neutron strength (strongest = 100) |
| --- | --- | --- | --- | --- | --- | --- | --- |
| 0 0 1 | 11.7102 | 7.54 | 2 | 115.7 | 48.6 | 14.9 | 21.2 |
| 0 1 1 | 6.2625 | 14.13 | 4 | 95.6 | 18.7 | 24.3 | 32.4 |
| 0 0 2 | 5.8551 | 15.12 | 2 | 43.1 | 1.7 | 27.8 | 18.6 |
| 1 1 −2 | 4.6034 | 19.27 | 4 | 10.6 | 0.1 | 10.5 | 3.3 |
| 0 1 2 | 4.5944 | 19.30 | 4 | 79.8 | 6.9 | 25.2 | 19.0 |
| 2 0 −1 | 4.4612 | 19.89 | 2 | 221.8 | 25.0 | 31.6 | 14.0 |
| 2 0 0 | 4.1696 | 21.29 | 2 | 136.0 | 8.1 | 31.1 | 11.9 |
| 0 0 3 | 3.9034 | 22.76 | 2 | 303.7 | 35.3 | 53.2 | 30.7 |
| 2 1 −1 | 3.8222 | 23.25 | 4 | 10.5 | 0.1 | 38.2 | 30.3 |
| 0 2 0 | 3.7057 | 23.99 | 2 | 185.7 | 11.8 | 72.1 | 50.8 |
| 2 1 0 | 3.6339 | 24.48 | 4 | 44.3 | 1.3 | 42.0 | 33.2 |
| 1 1 −3 | 3.6187 | 24.58 | 4 | 19.4 | 0.2 | 16.4 | 5.0 |
| 2 0 −3 | 3.5477 | 25.08 | 2 | 256.8 | 20.6 | 70.9 | 45.1 |
| 0 2 1 | 3.5330 | 25.19 | 4 | 92.5 | 5.3 | 6.0 | 0.6 |
| 0 1 3 | 3.4537 | 25.77 | 4 | 141.9 | 11.9 | 15.5 | 4.1 |
| 2 1 1 | 3.2012 | 27.85 | 4 | 125.9 | 8.0 | 37.7 | 20.9 |
| 2 1 −3 | 3.2000 | 27.86 | 4 | 90.3 | 4.1 | 21.7 | 6.9 |
| 0 2 2 | 3.1313 | 28.48 | 4 | 83.0 | 3.3 | 27.4 | 10.6 |
| 2 0 2 | 2.9383 | 30.40 | 2 | 559.5 | 65.1 | 125.8 | 98.6 |
| 2 0 −4 | 2.9370 | 30.41 | 2 | 394.7 | 32.4 | 87.4 | 47.5 |
| 1 1 −4 | 2.8852 | 30.97 | 4 | 28.6 | 0.3 | 18.9 | 4.3 |
| 2 2 −1 | 2.8505 | 31.36 | 4 | 507.0 | 100.0 | 73.4 | 63.3 |
| 2 2 0 | 2.7699 | 32.29 | 4 | 63.9 | 1.5 | 68.8 | 52.7 |
| 2 2 −2 | 2.7695 | 32.30 | 4 | 291.3 | 31.0 | 37.0 | 15.3 |
| 3 1 −2 | 2.7411 | 32.64 | 4 | 25.1 | 0.2 | 17.5 | 3.4 |
| 2 1 2 | 2.7315 | 32.76 | 4 | 130.8 | 6.1 | 43.6 | 20.6 |
| 2 1 −4 | 2.7304 | 32.77 | 4 | 163.5 | 9.5 | 13.9 | 2.1 |
| 0 1 4 | 2.7228 | 32.87 | 4 | 127.3 | 5.7 | 18.1 | 3.5 |
| 0 2 3 | 2.6875 | 33.31 | 4 | 471.2 | 75.8 | 97.6 | 100.0 |
| 3 1 −3 | 2.6019 | 34.44 | 4 | 16.5 | 0.1 | 18.2 | 3.3 |
| 2 2 1 | 2.5633 | 34.98 | 4 | 105.2 | 3.4 | 16.6 | 2.6 |
| 2 2 −3 | 2.5626 | 34.99 | 4 | 85.2 | 2.2 | 95.3 | 87.2 |
| 2 0 3 | 2.4481 | 36.68 | 2 | 165.1 | 3.8 | 78.5 | 27.1 |
| 2 0 −5 | 2.4471 | 36.70 | 2 | 324.6 | 14.6 | 80.1 | 28.2 |
| 1 2 3 | 2.3926 | 37.56 | 4 | 32.3 | 0.3 | 19.1 | 3.1 |
| 1 2 −4 | 2.3922 | 37.57 | 4 | 23.6 | 0.1 | 23.7 | 4.7 |
| 1 3 −1 | 2.3687 | 37.96 | 4 | 23.6 | 0.1 | 31.1 | 8.0 |
| 2 1 −5 | 2.3237 | 38.72 | 4 | 187.8 | 8.7 | 111.6 | 99.3 |
| 3 2 −1 | 2.3083 | 38.99 | 4 | 56.8 | 0.8 | 32.7 | 8.4 |
| 3 2 −2 | 2.3081 | 38.99 | 4 | 43.5 | 0.5 | 28.0 | 6.2 |
| 2 2 2 | 2.3024 | 39.09 | 4 | 360.5 | 31.2 | 75.9 | 45.1 |
| 2 2 −4 | 2.3017 | 39.10 | 4 | 342.0 | 28.1 | 46.0 | 16.6 |
| 0 2 4 | 2.2972 | 39.18 | 4 | 151.8 | 5.5 | 3.3 | 0.1 |
| 1 3 −2 | 2.2773 | 39.54 | 4 | 45.0 | 0.5 | 41.6 | 13.3 |
| 0 3 2 | 2.2762 | 39.56 | 4 | 271.8 | 17.3 | 69.9 | 37.5 |
| 0 1 5 | 2.2332 | 40.36 | 4 | 50.3 | 0.6 | 20.7 | 3.2 |
| 4 0 −2 | 2.2306 | 40.40 | 2 | 380.7 | 16.2 | 72.1 | 19.2 |
| 3 2 0 | 2.2236 | 40.54 | 4 | 44.5 | 0.4 | 32.2 | 7.6 |
| 4 0 −3 | 2.1910 | 41.17 | 2 | 387.7 | 16.1 | 54.8 | 10.7 |
| 2 3 −1 | 2.1612 | 41.76 | 4 | 59.7 | 0.7 | 32.2 | 7.2 |
| 4 1 −2 | 2.1359 | 42.28 | 4 | 183.8 | 6.8 | 72.5 | 35.9 |
| 2 3 0 | 2.1254 | 42.50 | 4 | 133.5 | 3.6 | 16.0 | 1.7 |
| 2 3 −2 | 2.1252 | 42.50 | 4 | 205.0 | 8.4 | 82.4 | 45.9 |
| 1 3 −3 | 2.1223 | 42.56 | 4 | 69.3 | 1.0 | 45.4 | 13.9 |
| 4 1 −1 | 2.1014 | 43.01 | 4 | 126.0 | 3.1 | 20.9 | 2.9 |
| 4 1 −3 | 2.1011 | 43.01 | 4 | 80.3 | 1.3 | 63.1 | 26.3 |
| 4 0 −4 | 2.0841 | 43.38 | 2 | 97.0 | 0.9 | 73.8 | 17.7 |
| 3 2 1 | 2.0789 | 43.50 | 4 | 27.8 | 0.1 | 23.9 | 3.7 |
| 2 0 4 | 2.0741 | 43.60 | 2 | 170.3 | 2.7 | 40.0 | 5.2 |
| 2 0 −6 | 2.0732 | 43.62 | 2 | 76.5 | 0.5 | 63.6 | 13.0 |
| 1 2 −5 | 2.0713 | 43.67 | 4 | 41.9 | 0.3 | 31.8 | 6.5 |
| 2 2 3 | 2.0426 | 44.31 | 4 | 203.5 | 7.5 | 61.3 | 23.6 |
| 2 2 −5 | 2.0420 | 44.32 | 4 | 129.3 | 3.0 | 28.9 | 5.2 |
| 2 3 1 | 2.0277 | 44.65 | 4 | 77.0 | 1.1 | 45.4 | 12.8 |
| 2 1 4 | 1.9973 | 45.37 | 4 | 82.3 | 1.2 | 93.9 | 53.1 |
| 0 0 6 | 1.9517 | 46.49 | 2 | 268.4 | 5.9 | 84.4 | 20.6 |
| 1 3 −4 | 1.9397 | 46.80 | 4 | 62.0 | 0.6 | 38.2 | 8.4 |
| 4 0 1 | 1.9371 | 46.86 | 2 | 127.0 | 1.3 | 39.1 | 4.4 |
| 4 0 −5 | 1.9363 | 46.88 | 2 | 245.1 | 4.8 | 31.2 | 2.8 |
| 4 2 −2 | 1.9111 | 47.54 | 4 | 165.1 | 4.2 | 37.6 | 7.9 |
| 3 3 −1 | 1.8942 | 47.99 | 4 | 46.6 | 0.3 | 26.9 | 4.0 |
| 3 3 −2 | 1.8941 | 47.99 | 4 | 61.4 | 0.6 | 36.7 | 7.4 |
| 0 3 4 | 1.8881 | 48.16 | 4 | 71.8 | 0.8 | 50.5 | 13.9 |
| 4 2 −3 | 1.8860 | 48.21 | 4 | 150.8 | 3.4 | 54.5 | 16.1 |
| 4 1 1 | 1.8741 | 48.54 | 4 | 108.4 | 1.7 | 52.0 | 14.5 |
| 4 1 −5 | 1.8734 | 48.56 | 4 | 101.5 | 1.5 | 29.3 | 4.6 |
| 0 4 0 | 1.8529 | 49.13 | 2 | 486.1 | 17.0 | 153.9 | 62.3 |
| 3 3 −3 | 1.8463 | 49.32 | 4 | 32.4 | 0.1 | 25.4 | 3.4 |
| 0 4 1 | 1.8301 | 49.78 | 4 | 135.1 | 2.5 | 24.9 | 3.2 |
| 4 2 0 | 1.8170 | 50.17 | 4 | 267.1 | 9.8 | 80.3 | 32.8 |
| 4 2 −4 | 1.8165 | 50.18 | 4 | 194.4 | 5.2 | 58.3 | 17.2 |
| 2 2 4 | 1.8099 | 50.38 | 4 | 102.0 | 1.4 | 46.5 | 10.9 |
| 2 2 −6 | 1.8093 | 50.39 | 4 | 207.0 | 5.8 | 57.6 | 16.7 |
| 1 2 −6 | 1.8077 | 50.44 | 4 | 56.7 | 0.4 | 28.3 | 4.0 |
| 2 0 5 | 1.7884 | 51.03 | 2 | 417.6 | 11.5 | 60.4 | 9.0 |
| 2 0 −7 | 1.7878 | 51.05 | 2 | 338.7 | 7.6 | 27.6 | 1.9 |
| 4 0 2 | 1.7747 | 51.45 | 2 | 277.1 | 5.0 | 84.9 | 17.6 |
| 2 3 −5 | 1.7386 | 52.60 | 4 | 192.6 | 4.6 | 44.6 | 9.3 |
| 2 1 5 | 1.7385 | 52.60 | 4 | 120.5 | 1.8 | 51.8 | 12.6 |
| 2 1 −7 | 1.7379 | 52.62 | 4 | 15.9 | 0.0 | 27.1 | 3.5 |
| 0 2 6 | 1.7268 | 52.98 | 4 | 424.1 | 21.8 | 79.3 | 29.2 |
| 4 2 1 | 1.7167 | 53.32 | 4 | 365.1 | 15.9 | 92.6 | 39.4 |
| 4 2 −5 | 1.7161 | 53.34 | 4 | 158.0 | 3.0 | 47.5 | 10.4 |
| 2 4 −1 | 1.7111 | 53.51 | 4 | 203.4 | 4.9 | 49.9 | 11.4 |
| 0 3 5 | 1.6997 | 53.90 | 4 | 8.3 | 0.0 | 43.3 | 8.5 |
| 2 4 0 | 1.6932 | 54.12 | 4 | 49.8 | 0.3 | 47.4 | 10.1 |
| 0 4 3 | 1.6739 | 54.80 | 4 | 265.3 | 7.9 | 37.4 | 6.2 |
| 2 4 −3 | 1.6424 | 55.94 | 4 | 186.8 | 3.7 | 120.8 | 62.1 |
| 4 3 −1 | 1.6394 | 56.05 | 4 | 131.1 | 1.8 | 56.4 | 13.5 |
| 4 3 −3 | 1.6392 | 56.06 | 4 | 15.8 | 0.0 | 62.2 | 16.4 |
| 0 1 7 | 1.6318 | 56.33 | 4 | 77.2 | 0.6 | 29.2 | 3.6 |
| 4 0 3 | 1.6156 | 56.95 | 2 | 108.1 | 0.6 | 79.8 | 13.2 |
| 2 2 5 | 1.6106 | 57.14 | 4 | 204.8 | 4.3 | 17.5 | 1.3 |
| 2 2 −7 | 1.6102 | 57.16 | 4 | 132.6 | 1.8 | 43.0 | 7.6 |
| 4 2 −6 | 1.6000 | 57.56 | 4 | 262.9 | 6.9 | 56.9 | 13.2 |
| 1 4 −4 | 1.5947 | 57.77 | 4 | 42.9 | 0.2 | 31.7 | 4.1 |
| 4 3 0 | 1.5933 | 57.82 | 4 | 217.0 | 4.7 | 82.1 | 27.2 |
| 4 3 −4 | 1.5930 | 57.84 | 4 | 72.6 | 0.5 | 43.0 | 7.5 |
| 2 3 4 | 1.5885 | 58.02 | 4 | 131.1 | 1.7 | 31.6 | 4.0 |
| 4 1 3 | 1.5785 | 58.42 | 4 | 33.2 | 0.1 | 61.0 | 14.8 |
| 3 4 −1 | 1.5691 | 58.80 | 4 | 17.2 | 0.0 | 32.1 | 4.1 |
| 2 4 2 | 1.5673 | 58.88 | 4 | 283.2 | 7.6 | 28.9 | 3.3 |
| 2 4 −4 | 1.5671 | 58.89 | 4 | 225.1 | 4.8 | 49.1 | 9.5 |
| 3 4 0 | 1.5417 | 59.95 | 4 | 32.0 | 0.1 | 37.0 | 5.2 |
| 2 1 6 | 1.5328 | 60.34 | 4 | 137.8 | 1.7 | 38.6 | 5.6 |
| 2 1 −8 | 1.5323 | 60.36 | 4 | 174.5 | 2.7 | 107.8 | 44.0 |
| 0 2 7 | 1.5247 | 60.69 | 4 | 138.5 | 1.7 | 37.3 | 5.2 |
| 4 3 1 | 1.5244 | 60.71 | 4 | 21.3 | 0.0 | 47.7 | 8.5 |
| 3 4 1 | 1.4910 | 62.21 | 4 | 38.5 | 0.1 | 32.3 | 3.8 |
| 1 4 −5 | 1.4881 | 62.35 | 4 | 25.4 | 0.1 | 33.8 | 4.1 |
| 4 2 −7 | 1.4804 | 62.71 | 4 | 38.8 | 0.1 | 57.0 | 11.6 |
| 2 4 3 | 1.4774 | 62.85 | 4 | 105.9 | 0.9 | 37.5 | 5.0 |
| 4 0 4 | 1.4692 | 63.24 | 2 | 252.2 | 2.6 | 93.4 | 15.4 |
| 6 1 −3 | 1.4580 | 63.79 | 4 | 99.0 | 0.8 | 60.8 | 12.9 |
| 2 2 −8 | 1.4426 | 64.55 | 4 | 129.8 | 1.3 | 52.0 | 9.3 |
| 4 1 4 | 1.4411 | 64.62 | 4 | 88.9 | 0.6 | 41.7 | 6.0 |
| 4 3 −6 | 1.4409 | 64.63 | 4 | 12.3 | 0.0 | 55.9 | 10.7 |
| 4 1 −8 | 1.4405 | 64.65 | 4 | 33.0 | 0.1 | 69.6 | 16.6 |
| 0 1 8 | 1.4360 | 64.88 | 4 | 122.6 | 1.2 | 61.3 | 12.8 |
| 4 4 −2 | 1.4253 | 65.43 | 4 | 239.8 | 4.3 | 38.0 | 4.8 |
| 4 4 −1 | 1.4149 | 65.97 | 4 | 37.4 | 0.1 | 40.7 | 5.5 |
| 4 4 −3 | 1.4148 | 65.98 | 4 | 245.4 | 4.5 | 21.5 | 1.5 |
| 6 1 −5 | 1.4146 | 65.98 | 4 | 43.1 | 0.1 | 57.2 | 10.9 |
| 2 5 −1 | 1.4067 | 66.41 | 4 | 45.5 | 0.2 | 43.4 | 6.2 |
| 2 5 0 | 1.3967 | 66.94 | 4 | 21.4 | 0.0 | 50.1 | 8.2 |
| 6 0 0 | 1.3899 | 67.32 | 2 | 232.9 | 1.9 | 52.1 | 4.4 |
| 0 3 7 | 1.3852 | 67.57 | 4 | 105.8 | 0.8 | 36.1 | 4.2 |
| 4 4 −4 | 1.3847 | 67.60 | 4 | 55.9 | 0.2 | 51.2 | 8.4 |
| 2 4 4 | 1.3818 | 67.76 | 4 | 152.0 | 1.6 | 60.2 | 11.6 |
| 2 4 −6 | 1.3815 | 67.78 | 4 | 59.4 | 0.2 | 46.3 | 6.9 |
| 1 4 5 | 1.3809 | 67.81 | 4 | 34.4 | 0.1 | 33.4 | 3.6 |
| 6 2 −2 | 1.3707 | 68.39 | 4 | 76.0 | 0.4 | 48.5 | 7.5 |
| 6 2 −4 | 1.3705 | 68.39 | 4 | 313.6 | 6.8 | 66.5 | 14.0 |
| 2 1 7 | 1.3672 | 68.59 | 4 | 88.8 | 0.5 | 66.4 | 13.9 |
| 6 1 0 | 1.3660 | 68.65 | 4 | 22.6 | 0.0 | 44.7 | 6.3 |
| 4 2 4 | 1.3658 | 68.67 | 4 | 237.4 | 3.8 | 11.3 | 0.4 |
| 6 1 −6 | 1.3656 | 68.67 | 4 | 116.3 | 0.9 | 55.1 | 9.5 |
| 4 2 −8 | 1.3652 | 68.70 | 4 | 199.7 | 2.7 | 41.5 | 5.4 |
| 6 2 −1 | 1.3434 | 69.97 | 4 | 157.0 | 1.6 | 43.0 | 5.7 |
| 6 2 −5 | 1.3431 | 69.99 | 4 | 63.5 | 0.3 | 38.5 | 4.6 |

### Limits

As a test, six supercells were drawn from the harmonic phonons' own distribution of displacements, with zero-point motion. This is the rms force that the harmonic constants miss in them, as a share of the whole, at the first of 100, 300 and 600 K where it passes 40%. The test's supercell is smaller than the phonons', and has harmonic constants of its own. A large share need not shift an element's mean frequency much.

| T (K) | All atoms of S2 | B | O | F | Ag |
| --- | --- | --- | --- | --- | --- |
| 300 | 35% | 25% | 31% | 41% | 45% |
| 600 | 55% | 32% | 43% | 62% | 71% |

Texture, absorption, anomalous scattering and diffuse scattering are left out. Neutrons are strongly absorbed by natural B, and that absorption is left out. In S2 55% of the rms force at 600 K isn't harmonic, so its values at that temperature and above are rough. For Ag in S2 45% of the rms force isn't harmonic at 300 K, so that element's motion is rough from there. No separate long-range electric term is added to the phonons, so the splitting of longitudinal from transverse optical modes is missing at Γ and rough near it.

## Local structure and the atoms' vibrations of polymorph S2

The phonons here are calculated in the learned interatomic potential that was used for the structure search.

Total scattering and X-ray absorption fine structure see distances between atoms, blurred by vibration. Neighbours tend to move together, so the blur is less than their separate motions would give. For two atoms joined by the unit vector d, the mean square relative displacement is σ² = d·U₁·d + d·U₂·d − 2⟨(d·u₁)(d·u₂)⟩, where U is an atom's own mean square displacement and the last term is summed over all the phonons with their phases.

### Polymorph S2

The phonons are the learned potential's, from a supercell of 3120 atoms and a mesh of 8×8×6 wave vectors. Distances are those of its static structure, with no thermal expansion.

#### Near contacts

Each row is a set of contacts that symmetry makes equal, in the first shell of its two elements. Two elements are listed if their shortest distance is within 1.25 times the larger of their nearest-neighbour distances. A shell ends at the widest gap in their distances that begins within 1.35 times the shortest. σ² is in Å². The last column is the share of the two atoms' separate motion at 300 K that their moving together removes.

| Pair | Length (Å) | In the primitive cell | σ² at 20 K | σ² at 100 K | σ² at 200 K | σ² at 300 K | σ² at 450 K | σ² at 600 K | Correlation |
| --- | --- | --- | --- | --- | --- | --- | --- | --- | --- |
| B–O | 1.416 | 2 | 0.0024 | 0.0024 | 0.0025 | 0.0025 | 0.0027 | 0.0029 | 92% |
| B–O | 1.420 | 2 | 0.0025 | 0.0025 | 0.0025 | 0.0025 | 0.0027 | 0.0030 | 93% |
| B–F | 1.387 | 2 | 0.0023 | 0.0023 | 0.0024 | 0.0024 | 0.0026 | 0.0029 | 95% |
| B–F | 1.389 | 2 | 0.0023 | 0.0024 | 0.0024 | 0.0024 | 0.0026 | 0.0029 | 93% |
| B–F | 1.394 | 2 | 0.0024 | 0.0024 | 0.0024 | 0.0025 | 0.0027 | 0.0031 | 93% |
| B–F | 1.397 | 2 | 0.0024 | 0.0024 | 0.0025 | 0.0025 | 0.0027 | 0.0031 | 93% |
| B–F | 1.401 | 2 | 0.0024 | 0.0025 | 0.0025 | 0.0025 | 0.0028 | 0.0031 | 94% |
| B–F | 1.401 | 2 | 0.0024 | 0.0025 | 0.0025 | 0.0025 | 0.0028 | 0.0031 | 94% |
| B–F | 1.401 | 2 | 0.0024 | 0.0025 | 0.0025 | 0.0026 | 0.0028 | 0.0031 | 95% |
| B–F | 1.401 | 2 | 0.0024 | 0.0025 | 0.0025 | 0.0026 | 0.0028 | 0.0031 | 95% |
| B–F | 1.418 | 2 | 0.0026 | 0.0026 | 0.0027 | 0.0028 | 0.0031 | 0.0035 | 92% |
| B–F | 1.418 | 2 | 0.0026 | 0.0026 | 0.0027 | 0.0028 | 0.0031 | 0.0035 | 92% |
| B–F | 1.421 | 2 | 0.0027 | 0.0027 | 0.0027 | 0.0028 | 0.0031 | 0.0035 | 91% |
| B–F | 1.421 | 2 | 0.0027 | 0.0027 | 0.0027 | 0.0028 | 0.0031 | 0.0035 | 91% |
| B–F | 1.423 | 2 | 0.0026 | 0.0027 | 0.0027 | 0.0028 | 0.0031 | 0.0035 | 92% |
| B–F | 1.425 | 2 | 0.0027 | 0.0027 | 0.0027 | 0.0028 | 0.0031 | 0.0035 | 91% |
| Ag–O | 2.168 | 4 | 0.0030 | 0.0033 | 0.0041 | 0.0052 | 0.0072 | 0.0092 | 83% |
| Ag–O | 2.171 | 4 | 0.0031 | 0.0033 | 0.0042 | 0.0054 | 0.0073 | 0.0094 | 84% |
| Ag–O | 2.198 | 2 | 0.0034 | 0.0038 | 0.0051 | 0.0067 | 0.0093 | 0.0120 | 85% |
| Ag–O | 2.198 | 2 | 0.0033 | 0.0039 | 0.0052 | 0.0068 | 0.0095 | 0.0123 | 84% |
| Ag–F | 2.191 | 2 | 0.0037 | 0.0041 | 0.0056 | 0.0074 | 0.0104 | 0.0136 | 85% |
| Ag–F | 2.196 | 2 | 0.0037 | 0.0042 | 0.0057 | 0.0077 | 0.0109 | 0.0142 | 85% |

Where a shell is narrow, a measurement sees its thermal σ² and the static variance of its lengths added together. By kind, and split at any gap of over 0.2 Å, these are:

| Pair | Contacts in the primitive cell | Mean length (Å) | Static variance (Å²) | Thermal σ² at 20 K (Å²) | At 300 K | Range of lengths (Å) | Range of σ² at 300 K |
| --- | --- | --- | --- | --- | --- | --- | --- |
| B–O | 4 | 1.418 | 0.0000 | 0.0024 | 0.0025 | 1.416 to 1.420 | 0.0025 to 0.0025 |
| B–F | 28 | 1.407 | 0.0002 | 0.0025 | 0.0026 | 1.387 to 1.425 | 0.0024 to 0.0028 |
| Ag–O | 12 | 2.179 | 0.0002 | 0.0031 | 0.0058 | 2.168 to 2.198 | 0.0052 to 0.0068 |
| Ag–F | 4 | 2.194 | 0.0000 | 0.0037 | 0.0075 | 2.191 to 2.196 | 0.0074 to 0.0077 |

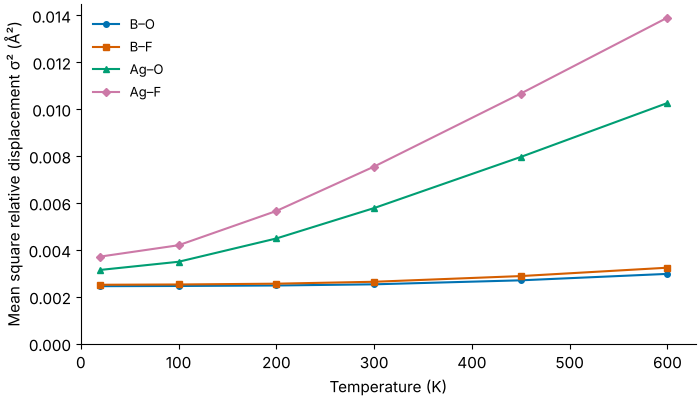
The mean σ² of each kind of near contact in S2. A stiff bond has a small value that rises slowly.

#### Pair distribution

Every pair within 13.5 Å adds a Gaussian of variance σ² at its distance. With ρᵢⱼ(r) the pairs of two elements per Å and per atom, each counted from both of its atoms, ρ the atoms per Å³ and w an element's weight, G(r) = Σ wᵢ·wⱼ·ρᵢⱼ(r)/(⟨w⟩²·r) − 4πr·ρ. Here ρ = 1/12.908. For X-rays w is taken as the atomic number, and for neutrons it is the natural element's scattering length in pymatgen's table. At 300 K, in 1/Å²:

| r (Å) | X-rays | neutrons |
| --- | --- | --- |
| 1.20 | −1.17 | −1.17 |
| 1.30 | −1.17 | −0.57 |
| 1.40 | −0.63 | 3.94 |
| 1.50 | −1.31 | −0.36 |
| 1.60 | −1.56 | −1.55 |
| 1.70 | −1.65 | −1.65 |
| 1.80 | −1.75 | −1.75 |
| 1.90 | −1.85 | −1.85 |
| 2.00 | −1.83 | −1.84 |
| 2.10 | −1.09 | −1.10 |
| 2.20 | 0.09 | 1.14 |
| 2.30 | 0.48 | 3.17 |
| 2.40 | 0.09 | 0.85 |
| 2.50 | −0.12 | −0.34 |
| 2.60 | −0.39 | −0.53 |
| 2.70 | −0.60 | −0.61 |
| 2.80 | −0.44 | −0.42 |
| 2.90 | 0.09 | 0.06 |
| 3.00 | 0.49 | 0.52 |
| 3.10 | 0.42 | 0.45 |
| 3.20 | 0.35 | 0.16 |
| 3.30 | 0.54 | 0.02 |
| 3.40 | 0.69 | 0.03 |
| 3.50 | 0.90 | 0.14 |
| 3.60 | 1.51 | 0.32 |
| 3.70 | 2.30 | 0.52 |
| 3.80 | 2.55 | 0.62 |
| 3.90 | 1.90 | 0.47 |
| 4.00 | 0.73 | 0.08 |
| 4.10 | −0.22 | −0.31 |
| 4.20 | −0.44 | −0.33 |
| 4.30 | −0.09 | 0.04 |
| 4.40 | −0.11 | 0.08 |
| 4.50 | −0.58 | −0.23 |
| 4.60 | −1.11 | −0.47 |
| 4.70 | −1.66 | −0.64 |
| 4.80 | −2.10 | −0.71 |
| 4.90 | −2.22 | −0.58 |
| 5.00 | −1.97 | −0.23 |
| 5.10 | −1.42 | 0.14 |
| 5.20 | −0.71 | 0.42 |
| 5.30 | 0.02 | 0.64 |
| 5.40 | 0.63 | 0.73 |
| 5.50 | 1.05 | 0.61 |
| 5.60 | 1.28 | 0.30 |
| 5.70 | 1.31 | −0.07 |
| 5.80 | 1.20 | −0.35 |
| 5.90 | 1.06 | −0.39 |
| 6.00 | 0.91 | −0.23 |
| 6.10 | 0.59 | −0.03 |
| 6.20 | 0.08 | 0.11 |
| 6.30 | −0.36 | 0.24 |
| 6.40 | −0.38 | 0.39 |
| 6.50 | 0.03 | 0.42 |
| 6.60 | 0.49 | 0.25 |
| 6.70 | 0.55 | −0.06 |
| 6.80 | 0.18 | −0.37 |
| 6.90 | −0.21 | −0.56 |
| 7.00 | −0.27 | −0.57 |
| 7.10 | 0.00 | −0.40 |
| 7.20 | 0.38 | −0.09 |
| 7.30 | 0.68 | 0.24 |
| 7.40 | 0.73 | 0.42 |
| 7.50 | 0.41 | 0.40 |
| 7.60 | −0.15 | 0.27 |
| 7.70 | −0.72 | 0.12 |
| 7.80 | −1.13 | −0.02 |
| 7.90 | −1.43 | −0.17 |
| 8.00 | −1.68 | −0.37 |

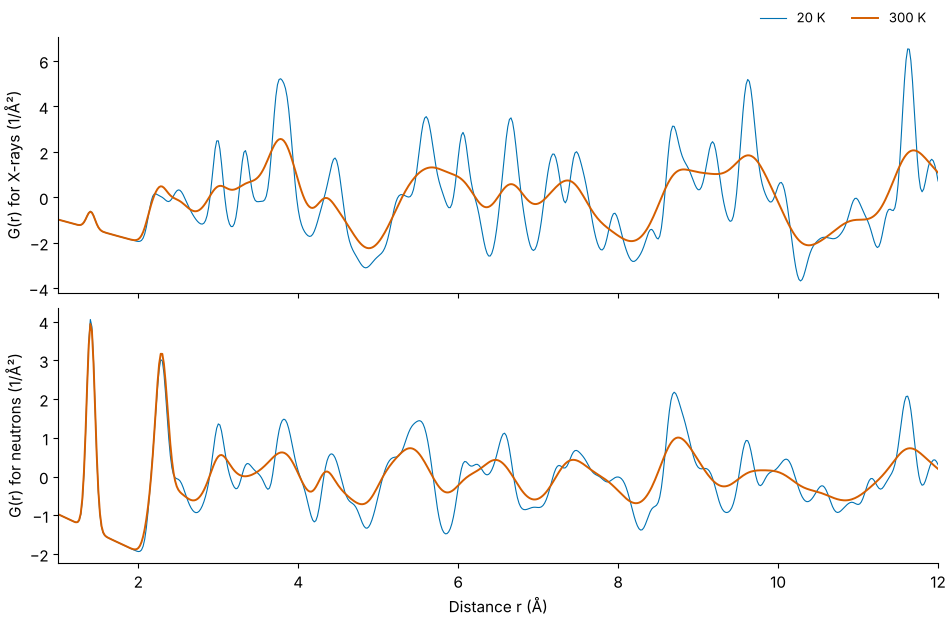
The reduced pair distribution function of S2 at 20 and 300 K, weighted for X-rays and for neutrons. The peaks' widths come from harmonic vibration alone, with no instrument's blur.

#### Kinetic energies and isotopes

An atom's kinetic energy K is half of its share of every mode's energy, and its mean force constant is its mass times its mean square angular frequency. K exceeds the classical 3kT/2 by an amount that, when hot, goes as the force constant over the mass, so among one element's sites the stiffest draws the heavy isotopes most. Modes too soft to count elsewhere are given their classical energy here. For a nominal isotope one unit heavier than the element's mean mass m, whether or not it has one, ln β = (K/kT − 3/2)/(m + 1), to first order in the mass. For the first site below at 300 K that is (86.768/25.852 − 1.5)/(10.81 + 1) = 157.18×10⁻³. Between two phases at equilibrium the difference of their 1000 ln β is the vibrational part of the fractionation, per thousand. In the heaviest elements the nucleus's size matters more.

| Element | Atoms | Nearest neighbour (Å) | K at 20 K (meV) | K at 300 K | K at 600 K | Force constant (N/m) | 1000 ln β at 300 K | At 600 K |
| --- | --- | --- | --- | --- | --- | --- | --- | --- |
| B | 2 | 1.416 | 81.737 | 86.768 | 106.922 | 551 | 157.18 | 48.09 |
| B | 2 | 1.418 | 81.705 | 86.751 | 106.904 | 551 | 157.13 | 48.06 |
| B | 2 | 1.389 | 85.908 | 91.047 | 110.086 | 617 | 171.20 | 53.27 |
| B | 2 | 1.387 | 85.959 | 91.152 | 110.174 | 619 | 171.54 | 53.42 |
| O | 2 | 1.420 | 48.683 | 59.966 | 89.598 | 323 | 48.21 | 13.70 |
| O | 2 | 1.416 | 48.993 | 60.175 | 89.737 | 327 | 48.69 | 13.86 |
| F | 2 | 1.425 | 32.851 | 50.736 | 84.183 | 208 | 23.13 | 6.41 |
| F | 2 | 1.423 | 32.898 | 50.776 | 84.214 | 209 | 23.21 | 6.44 |
| F | 2 | 1.394 | 32.164 | 51.187 | 84.584 | 224 | 24.00 | 6.80 |
| F | 2 | 1.397 | 32.750 | 51.398 | 84.693 | 227 | 24.41 | 6.90 |
| F | 2 | 1.421 | 31.317 | 50.083 | 83.835 | 198 | 21.87 | 6.07 |
| F | 2 | 1.418 | 31.306 | 50.095 | 83.851 | 198 | 21.89 | 6.09 |
| F | 2 | 1.401 | 33.949 | 51.704 | 84.822 | 230 | 25.00 | 7.03 |
| F | 2 | 1.387 | 33.566 | 51.727 | 84.891 | 234 | 25.05 | 7.09 |
| F | 2 | 1.401 | 33.948 | 51.703 | 84.822 | 230 | 25.00 | 7.03 |
| F | 2 | 1.401 | 33.073 | 51.480 | 84.708 | 227 | 24.57 | 6.92 |
| F | 2 | 1.421 | 31.316 | 50.082 | 83.835 | 198 | 21.87 | 6.07 |
| F | 2 | 1.418 | 31.306 | 50.095 | 83.851 | 198 | 21.89 | 6.09 |
| F | 2 | 2.191 | 21.093 | 43.021 | 79.730 | 66 | 8.21 | 2.10 |
| F | 2 | 2.196 | 21.239 | 43.070 | 79.755 | 67 | 8.30 | 2.13 |
| F | 2 | 1.401 | 33.074 | 51.480 | 84.708 | 227 | 24.57 | 6.92 |
| F | 2 | 1.389 | 33.621 | 51.730 | 84.883 | 233 | 25.05 | 7.09 |
| Ag | 2 | 2.311 | 7.483 | 39.409 | 77.876 | 55 | 0.22 | 0.06 |
| Ag | 2 | 2.328 | 7.728 | 39.449 | 77.896 | 58 | 0.24 | 0.06 |
| Ag | 2 | 2.311 | 7.482 | 39.409 | 77.876 | 55 | 0.22 | 0.06 |
| Ag | 2 | 2.328 | 7.719 | 39.447 | 77.895 | 58 | 0.24 | 0.06 |
| Ag | 2 | 2.171 | 9.346 | 39.911 | 78.137 | 100 | 0.40 | 0.10 |
| Ag | 2 | 2.168 | 9.366 | 39.925 | 78.145 | 102 | 0.41 | 0.10 |
| Ag | 2 | 2.191 | 8.178 | 39.699 | 78.027 | 81 | 0.33 | 0.08 |
| Ag | 2 | 2.196 | 8.286 | 39.710 | 78.033 | 82 | 0.33 | 0.08 |

### Limits

As a test, six supercells were drawn from the harmonic phonons' own distribution of displacements, with zero-point motion. This is the rms force that the harmonic constants miss in them, as a share of the whole, at the first of 100, 300 and 600 K where it passes 40%. The test's supercell is smaller than the phonons', and has harmonic constants of its own. A large share need not shift an element's mean frequency much.

| T (K) | All atoms of S2 | B | O | F | Ag |
| --- | --- | --- | --- | --- | --- |
| 300 | 35% | 25% | 31% | 41% | 45% |
| 600 | 55% | 32% | 43% | 62% | 71% |

The motion is harmonic, so the peaks are symmetric. These values have no error bar of their own. In S2 55% of the rms force at 600 K isn't harmonic, so its values at that temperature and above are rough. For Ag in S2 45% of the rms force isn't harmonic at 300 K, so that element's motion is rough from there. No separate long-range electric term is added to the phonons, so the splitting of longitudinal from transverse optical modes is missing at Γ and rough near it. Neutrons are strongly absorbed by natural B, and that absorption is left out.

## Optical properties of Ag4B2OF8 in polymorph S2

It is one ordered structure, in space group P21.

#### Set-up

The cell has 60 atoms, and these vectors in Å, which fix the axes x, y and z and all fractional coordinates: a₁ = (0.0000, -7.3183, 0.0000); a₂ = (-8.7865, 0.0000, 0.0722); a₃ = (4.4085, 0.0000, -11.7725). The ground state is that of r²SCAN+rVV10 in VASP, at 600 eV on a 3×2×2 mesh, with 576 valence electrons.

```
       N       E                     dE             d eps       ncg     rms          rms(c)
DAV:   1    -0.594135883342E+03   -0.59414E+03   -0.14391E+01  7568   0.169E+01    0.348E+00
DAV:   2    -0.593992601256E+03    0.14328E+00   -0.84838E-01  8552   0.576E+00    0.189E+00
DAV:   3    -0.593979812314E+03    0.12789E-01   -0.17647E-01  8296   0.179E+00    0.885E-01
DAV:   4    -0.593977633710E+03    0.21786E-02   -0.15496E-02  8280   0.724E-01    0.314E-01
DAV:   5    -0.593976806450E+03    0.82726E-03   -0.30614E-03  8568   0.275E-01    0.605E-02
DAV:   6    -0.593976865084E+03   -0.58634E-04   -0.62094E-04  7744   0.134E-01    0.374E-02
DAV:   7    -0.593976834675E+03    0.30409E-04   -0.40547E-05  4600   0.676E-02    0.107E-02
DAV:   8    -0.593976831110E+03    0.35647E-05   -0.14035E-04  5968   0.425E-02
   1 F= -.59397683E+03 E0= -.59397683E+03  d E =-.139740E-13
```

Its density was then held while many empty bands were found on other meshes. ε₂ is the sum of the squared dipoles of all the vertical transitions at each energy, integrated by tetrahedra, and ε₁ follows from it by the Kramers–Kronig relation. This treats electrons and holes as independent, so it has no excitons, no local fields and no transitions that need a phonon. These are the optical run's main settings.

```
ENCUT = 600
NBANDS = 504
ISMEAR = -5
SIGMA = 0.03
METAGGA = R2SCAN
LUSE_VDW = True
BPARAM = 11.95
CPARAM = 0.0093
ICHARG = 11
LOPTICS = True
OMEGAMAX = 120
NEDOS = 12001
CSHIFT = 1e-06
```

#### Convergence

On the 2×2×2 mesh VASP's real part begins with the static tensor:

```
  frequency dependent      REAL DIELECTRIC FUNCTION (independent particle, no local field effects) density-density
     E(ev)        X           Y           Z          XY          YZ          ZX
    0.000000    2.800384    2.894860    2.693604    0.000000    0.000000    0.025941
```

On the 3×3×2 mesh VASP's real part begins with the static tensor:

```
  frequency dependent      REAL DIELECTRIC FUNCTION (independent particle, no local field effects) density-density
     E(ev)        X           Y           Z          XY          YZ          ZX
    0.000000    2.821881    2.914349    2.715061    0.000000    0.000000    0.026069
```

| Mesh | Distinct points | Bands | Complete to (eV) | Least direct gap (eV) | ε₁(0) along x | Along y | Along z | Mean |
| --- | --- | --- | --- | --- | --- | --- | --- | --- |
| 2×2×2 | 8 | 504 | 25.23 | 1.529 | 2.800 | 2.895 | 2.694 | 2.796 |
| 3×3×2 | 8 | 512 | 25.8 | 1.529 | 2.822 | 2.914 | 2.715 | 2.817 |

A run is complete up to its top band's lowest level, measured from the valence top. VASP rounds the number of bands up to suit its processors, so two meshes can have unlike numbers. The finer mesh is the one used from here on. As a check, the static limit was also summed directly from the dipoles at the mesh's points, as ε = 1 + (8π e²/V) Σ w r²/ΔE, where r² is the squared dipole as a mean over x, y and z, with e² = 14.400 eV Å, V = 754.67 Å³ and w each point's weight with its spins. That gives 2.810, against 2.817 from VASP. Up to 23 eV, where both runs are complete, this sum is 2.670 on the coarser mesh and 2.665 on the finer. The table shows how this sum and the oscillator strengths build up with the transitions' energy.

| Up to (eV) | ε₁(0) so far | Electrons' worth of strength |
| --- | --- | --- |
| 2 | 1.000 | 0.00 |
| 3 | 1.051 | 0.20 |
| 4 | 1.160 | 0.96 |
| 5 | 1.300 | 2.53 |
| 6 | 1.442 | 4.90 |
| 7 | 1.574 | 7.99 |
| 8 | 1.714 | 12.32 |
| 9 | 1.839 | 17.30 |
| 10 | 1.952 | 22.84 |
| 12 | 2.120 | 33.84 |
| 14 | 2.242 | 45.07 |
| 16 | 2.346 | 57.94 |
| 18 | 2.449 | 74.22 |
| 20 | 2.549 | 93.82 |
| 22 | 2.632 | 113.91 |
| 24 | 2.695 | 132.03 |
| 26 | 2.745 | 149.14 |
| 28 | 2.778 | 162.31 |
| 30 | 2.794 | 169.67 |
| all | 2.810 | 187.43 |

A complete set of bands would give about the cell's 576 electrons, so 389 are missing, all in transitions above 25.8 eV. One electron's strength at the energy ΔE adds (4π e² ħ²/mV)/ΔE² = 1.83 eV²/ΔE² to the static permittivity. So the permittivity here is too low, by at most 389 × 1.83/25.8² = 1.07, and by less as far as those transitions lie higher.

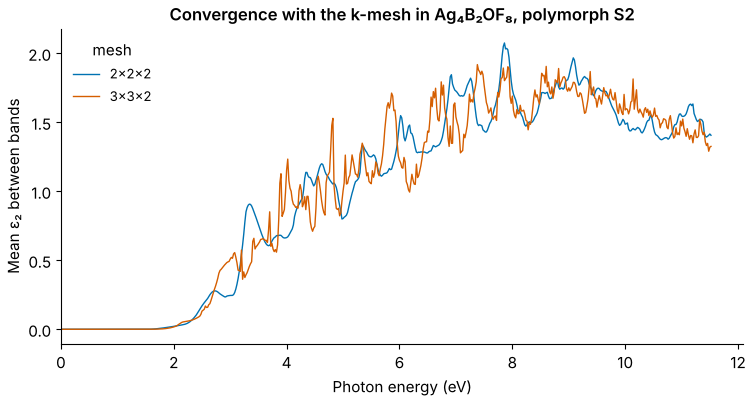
The mean ε₂ of transitions between bands on each k-mesh, as calculated, with no shift and no further smoothing.

#### The gap

The band edges were sought on the finer mesh and in a further run at the held density, at Γ and at the band edges' own points. These are VASP's levels in eV round the gap, where the edges and the least direct gap lie.

```
 k-point     2 :       0.0000    0.0000    0.5000
  band No.  band energies     occupation
    287       2.3166      2.00000
    288       2.3270      2.00000
    289       4.0299      0.00000
    290       4.5012      0.00000
 k-point     1 :       0.0000    0.0000    0.0000
  band No.  band energies     occupation
    287       2.3166      2.00000
    288       2.3258      2.00000
    289       3.8548      0.00000
    290       4.8984      0.00000
```

So r²SCAN+rVV10 has the valence top at (0, 0, 0.5) and the conduction bottom at Γ, and its gap is 3.8548 − 2.3270 = 1.528 eV. The least direct gap is 1.529 eV, at Γ.

A semilocal functional tends to make gaps too narrow, so the levels were calculated again in the hybrid HSE06. A gap needs fewer k-points than a spectrum does. It was run at 500 eV on a 2×2×2 mesh, with the band edges' own points added at no weight where the mesh lacks them. r²SCAN was run first with the same settings and no rVV10, to give the starting orbitals and a gap to compare with.

```
 k-point     5 :       0.0000    0.0000    0.5000
  band No.  band energies     occupation
    287       2.3401      2.00000
    288       2.3461      2.00000
    289       4.0869      0.00000
    290       4.5730      0.00000
 k-point     1 :       0.0000    0.0000    0.0000
  band No.  band energies     occupation
    287       2.3402      2.00000
    288       2.3450      2.00000
    289       3.9160      0.00000
    290       4.9658      0.00000
```

Its gap is 3.9160 − 2.3461 = 1.570 eV, and its least direct gap among these few points 1.571 eV. The hybrid then took these settings and cycles.

```
ENCUT = 500
NBANDS = 304
GGA = PE
LHFCALC = True
HFSCREEN = 0.20787
PRECFOCK = Fast
```

```
       N       E                     dE             d eps       ncg     rms          rms(c)
DAV:   1    -0.293711822258E+03   -0.29371E+03   -0.49463E+00  6624   0.996E+00    0.155E+00
DAV:   2    -0.293772196367E+03   -0.60374E-01   -0.48023E-01  7688   0.355E+00    0.124E+00
DAV:   3    -0.293754235045E+03    0.17961E-01   -0.55273E-02  6888   0.117E+00    0.803E-01
DAV:   4    -0.293747120130E+03    0.71149E-02   -0.15320E-02  5632   0.626E-01    0.534E-01
DAV:   5    -0.293744794847E+03    0.23253E-02   -0.48005E-03  3440   0.283E-01    0.386E-01
DAV:   6    -0.293743940540E+03    0.85431E-03   -0.27082E-03  3072   0.191E-01    0.286E-01
DAV:   7    -0.293743626037E+03    0.31450E-03   -0.13152E-03  2656   0.193E-01
   1 F= -.29374363E+03 E0= -.29374363E+03  d E =-.169214E-12
```

These are its levels at every point that was run.

```
 k-point     1 :       0.0000    0.0000    0.0000
  band No.  band energies     occupation
    287       1.5429      2.00000
    288       1.5871      2.00000
    289       4.3217      0.00000
    290       5.4072      0.00000
 k-point     2 :       0.5000    0.0000    0.0000
  band No.  band energies     occupation
    287       1.3583      2.00000
    288       1.3583      2.00000
    289       5.3161      0.00000
    290       5.3161      0.00000
 k-point     3 :       0.0000    0.5000    0.0000
  band No.  band energies     occupation
    287       1.4052      2.00000
    288       1.4195      2.00000
    289       4.9689      0.00000
    290       5.0197      0.00000
 k-point     4 :       0.5000    0.5000    0.0000
  band No.  band energies     occupation
    287       1.2697      2.00000
    288       1.2697      2.00000
    289       5.7849      0.00000
    290       5.7849      0.00000
 k-point     5 :       0.0000    0.0000    0.5000
  band No.  band energies     occupation
    287       1.5438      2.00000
    288       1.5870      2.00000
    289       4.4872      0.00000
    290       5.0181      0.00000
 k-point     6 :       0.5000    0.0000    0.5000
  band No.  band energies     occupation
    287       1.3622      2.00000
    288       1.3622      2.00000
    289       5.3861      0.00000
    290       5.3861      0.00000
 k-point     7 :       0.0000    0.5000    0.5000
  band No.  band energies     occupation
    287       1.4049      2.00000
    288       1.4185      2.00000
    289       5.0390      0.00000
    290       5.0456      0.00000
 k-point     8 :       0.5000    0.5000    0.5000
  band No.  band energies     occupation
    287       1.2730      2.00000
    288       1.2730      2.00000
    289       5.8054      0.00000
    290       5.8054      0.00000
```

The valence top lies at Γ and the conduction bottom at Γ, so the gap is 4.3217 − 1.5871 = 2.735 eV. Among these points the least direct gap is 2.735 eV, at Γ. At the same settings the hybrid thus changes the gap by +1.165 eV. Those settings, with no rVV10, a lower cutoff and fewer points, take the gap from r²SCAN+rVV10's 1.528 to 1.570 eV, which no error bar here covers. Against the gap of the spectrum's own bands, HSE06's lies 2.7346 − 1.5278 = 1.2068 eV higher. Moving all their empty levels up by that puts their least direct gap at 1.529 + 1.207 = 2.74 eV.

For an error bar both were run again on a 2×2×1 mesh. First r²SCAN, then HSE06:

```
 k-point     5 :       0.0000    0.0000    0.5000
  band No.  band energies     occupation
    287       2.3373      2.00000
    288       2.3442      2.00000
    289       4.0856      0.00000
    290       4.5732      0.00000
 k-point     1 :       0.0000    0.0000    0.0000
  band No.  band energies     occupation
    287       2.3374      2.00000
    288       2.3432      2.00000
    289       3.9150      0.00000
    290       4.9657      0.00000
```

```
 k-point     5 :       0.0000    0.0000    0.5000
  band No.  band energies     occupation
    287       1.5427      2.00000
    288       1.5855      2.00000
    289       4.4863      0.00000
    290       5.0178      0.00000
 k-point     1 :       0.0000    0.0000    0.0000
  band No.  band energies     occupation
    287       1.5414      2.00000
    288       1.5853      2.00000
    289       4.3214      0.00000
    290       5.4071      0.00000
```

Here the gaps are 3.9150 − 2.3442 = 1.571 eV and 4.3214 − 1.5855 = 2.736 eV, so the hybrid's change is +1.165 eV. HSE06's gaps on the two meshes differ by |2.7346 − 2.7359| = 0.0013 eV.

Heavy atoms' orbitals make up part of the band edges, so r²SCAN was also run with spinors and spin–orbit coupling, self-consistently on a 2×2×1 mesh with the band edges' own points added. Without the coupling it gave edges that are already printed above. These are the edges with it, where each level holds one electron.

```
 k-point     5 :       0.0000    0.0000    0.5000
  band No.  band energies     occupation
    573       2.3593      1.00000
    574       2.3593      1.00000
    575       2.3781      1.00000
    576       2.3781      1.00000
    577       4.0885      0.00000
    578       4.0885      0.00000
    579       4.5731      0.00000
    580       4.5731      0.00000
 k-point     1 :       0.0000    0.0000    0.0000
  band No.  band energies     occupation
    573       2.3592      1.00000
    574       2.3592      1.00000
    575       2.3771      1.00000
    576       2.3771      1.00000
    577       3.9180      0.00000
    578       3.9180      0.00000
    579       4.9651      0.00000
    580       4.9651      0.00000
```

The gap goes from 3.9150 − 2.3442 = 1.571 eV to 3.9180 − 2.3781 = 1.540 eV, a change of -0.031 eV. Added to HSE06's gap, that gives 2.70 eV. The spectrum below leaves the coupling out.

#### Which transitions are allowed

A transition's oscillator strength along an axis is f = ΔE |r|² / (ħ²/2m), with r the dipole between its two states, read from VASP's file WAVEDER. It is added up over degenerate levels, for one spin. ħ²/2m is 3.810 eV Å². Here and below, physical constants are CODATA's. V1 is the highest filled band and C1 the lowest empty one. Here a transition counts as allowed if f reaches 0.05 along some axis, as forbidden if it stays under 0.001, and as weak in between. These are the lowest at the points of the further run, among those from at most the 11 highest filled bands to at most the 7 lowest empty ones, with r²SCAN+rVV10's own energies.

At Γ:

| ΔE (eV) | From | To | r² along x, y, z (Å²) | f along x | f along y | f along z | Kind |
| --- | --- | --- | --- | --- | --- | --- | --- |
| 1.529 | V1 (Ag d 65% and O p 26%) | C1 (Ag d 37%, Ag s 27% and F s 10%) | 0.0000, 0.0000, 0.0000 | 0.0000 | 0.0000 | 0.0000 | forbidden |
| 1.538 | V2 (Ag d 69% and O p 23%) | C1 (Ag d 37%, Ag s 27% and F s 10%) | 0.0004, 0.0000, 0.0001 | 0.0002 | 0.0000 | 0.0000 | forbidden |
| 1.749 | V3 (Ag d 66%, O p 15% and F p 14%) | C1 (Ag d 37%, Ag s 27% and F s 10%) | 0.0001, 0.0000, 0.0000 | 0.0000 | 0.0000 | 0.0000 | forbidden |
| 2.098 | V4 (Ag d 76% and O p 15%) | C1 (Ag d 37%, Ag s 27% and F s 10%) | 0.0000, 0.0001, 0.0000 | 0.0000 | 0.0000 | 0.0000 | forbidden |
| 2.245 | V5 (Ag d 82% and F p 18%) | C1 (Ag d 37%, Ag s 27% and F s 10%) | 0.0000, 0.0000, 0.0001 | 0.0000 | 0.0000 | 0.0001 | forbidden |
| 2.252 | V6 (Ag d 73% and F p 15%) | C1 (Ag d 37%, Ag s 27% and F s 10%) | 0.0000, 0.0000, 0.0000 | 0.0000 | 0.0000 | 0.0000 | forbidden |
| 2.276 | V7 (Ag d 82% and F p 17%) | C1 (Ag d 37%, Ag s 27% and F s 10%) | 0.0000, 0.0473, 0.0000 | 0.0000 | 0.0283 | 0.0000 | weak |
| 2.288 | V8 (Ag d 82% and F p 17%) | C1 (Ag d 37%, Ag s 27% and F s 10%) | 0.0000, 0.0001, 0.0000 | 0.0000 | 0.0001 | 0.0000 | forbidden |
| 2.300 | V9 (Ag d 68%, F p 17% and O p 12%) | C1 (Ag d 37%, Ag s 27% and F s 10%) | 0.0093, 0.0000, 0.0329 | 0.0056 | 0.0000 | 0.0199 | weak |
| 2.328 | V10 (Ag d 83% and F p 15%) | C1 (Ag d 37%, Ag s 27% and F s 10%) | 0.0004, 0.0000, 0.0004 | 0.0002 | 0.0000 | 0.0002 | forbidden |
| 2.358 | V11 (Ag d 79% and F p 18%) | C1 (Ag d 37%, Ag s 27% and F s 10%) | 0.0000, 0.0001, 0.0000 | 0.0000 | 0.0001 | 0.0000 | forbidden |
| 2.573 | V1 (Ag d 65% and O p 26%) | C2 (Ag s 39%, F p 17%, F s 13%, O p 11% and Ag d 11%) | 0.0090, 0.0000, 0.0221 | 0.0061 | 0.0000 | 0.0149 | weak |

At (0, 0, 0.5):

| ΔE (eV) | From | To | r² along x, y, z (Å²) | f along x | f along y | f along z | Kind |
| --- | --- | --- | --- | --- | --- | --- | --- |
| 1.703 | V1 (Ag d 65% and O p 26%) | C1 (Ag d 37%, Ag s 24% and O s 10%) | 0.0000, 0.0000, 0.0000 | 0.0000 | 0.0000 | 0.0000 | forbidden |
| 1.713 | V2 (Ag d 69% and O p 23%) | C1 (Ag d 37%, Ag s 24% and O s 10%) | 0.0004, 0.0000, 0.0001 | 0.0002 | 0.0000 | 0.0000 | forbidden |
| 1.920 | V3 (Ag d 66%, O p 15% and F p 15%) | C1 (Ag d 37%, Ag s 24% and O s 10%) | 0.0001, 0.0000, 0.0000 | 0.0001 | 0.0000 | 0.0000 | forbidden |
| 2.174 | V1 (Ag d 65% and O p 26%) | C2 (Ag s 43%, F s 20% and F p 12%) | 0.0415, 0.0000, 0.0462 | 0.0237 | 0.0000 | 0.0264 | weak |
| 2.185 | V2 (Ag d 69% and O p 23%) | C2 (Ag s 43%, F s 20% and F p 12%) | 0.0000, 0.0023, 0.0000 | 0.0000 | 0.0013 | 0.0000 | weak |
| 2.267 | V4 (Ag d 76% and O p 15%) | C1 (Ag d 37%, Ag s 24% and O s 10%) | 0.0000, 0.0001, 0.0000 | 0.0000 | 0.0001 | 0.0000 | forbidden |
| 2.391 | V3 (Ag d 66%, O p 15% and F p 15%) | C2 (Ag s 43%, F s 20% and F p 12%) | 0.0000, 0.2427, 0.0000 | 0.0000 | 0.1523 | 0.0000 | allowed |
| 2.435 | V5 (Ag d 82% and F p 17%) | C1 (Ag d 37%, Ag s 24% and O s 10%) | 0.0000, 0.0020, 0.0000 | 0.0000 | 0.0013 | 0.0000 | weak |
| 2.443 | V6 (Ag d 81% and F p 18%) | C1 (Ag d 37%, Ag s 24% and O s 10%) | 0.0005, 0.0000, 0.0000 | 0.0003 | 0.0000 | 0.0000 | forbidden |
| 2.448 | V7 (Ag d 73%, F p 14% and O p 11%) | C1 (Ag d 37%, Ag s 24% and O s 10%) | 0.0000, 0.0007, 0.0000 | 0.0000 | 0.0004 | 0.0000 | forbidden |
| 2.469 | V8 (Ag d 83% and F p 16%) | C1 (Ag d 37%, Ag s 24% and O s 10%) | 0.0000, 0.0980, 0.0000 | 0.0000 | 0.0635 | 0.0000 | allowed |
| 2.478 | V9 (Ag d 70%, F p 17% and O p 11%) | C1 (Ag d 37%, Ag s 24% and O s 10%) | 0.0353, 0.0000, 0.0023 | 0.0230 | 0.0000 | 0.0015 | weak |

The lowest transition, at Γ, goes from Ag d 65% and O p 26% to Ag d 37%, Ag s 27% and F s 10%. It is forbidden. The lowest allowed one at the points listed lies 0.862 eV higher, at (0, 0, 0.5).

#### The spectrum

These are rows of VASP's imaginary part, every 0.1 eV and then every 0.5, on the 3×3×2 mesh, from just under the gap, before any shift.

```
  frequency dependent IMAGINARY DIELECTRIC FUNCTION (independent particle, no local field effects) density-density
     E(ev)      X         Y         Z        XY        YZ        ZX
    1.300000    0.000000    0.000000    0.000000    0.000000    0.000000    0.000000
    1.400000    0.000000    0.000000    0.000000    0.000000    0.000000    0.000000
    1.500000    0.000000    0.000000    0.000000    0.000000    0.000000    0.000000
    1.600000    0.000027    0.000475    0.000033    0.000000    0.000000    0.000012
    1.700000    0.000182    0.002771    0.000207    0.000000    0.000000    0.000075
    1.800000    0.000673    0.007292    0.000534    0.000000    0.000000    0.000292
    1.900000    0.002851    0.018820    0.001265    0.000000    0.000000    0.001304
    2.000000    0.006656    0.042048    0.002687    0.000000    0.000000    0.003135
    2.100000    0.014384    0.096319    0.005763    0.000000    0.000000    0.007103
    2.200000    0.022870    0.134771    0.008954    0.000000    0.000000    0.011219
    2.300000    0.035667    0.139499    0.015712    0.000000    0.000000    0.014447
    2.400000    0.063155    0.140598    0.035476    0.000000    0.000000    0.015939
    2.500000    0.084070    0.238137    0.071415    0.000000    0.000000    0.002643
    2.600000    0.141502    0.213550    0.116280    0.000000    0.000000   -0.014474
    2.700000    0.106376    0.480860    0.198203    0.000000    0.000000   -0.077260
    2.800000    0.133830    0.791300    0.300525    0.000000    0.000000   -0.079925
    2.900000    0.167398    0.837299    0.392090    0.000000    0.000000   -0.099935
    3.000000    0.185100    0.901095    0.461397    0.000000    0.000000   -0.063959
    3.100000    0.261221    0.861431    0.437438    0.000000    0.000000   -0.013282
    3.200000    0.301302    1.452820    0.571310    0.000000    0.000000    0.116884
    3.300000    0.467129    0.536578    0.224843    0.000000    0.000000    0.044100
    3.400000    0.639241    0.609664    0.357457    0.000000    0.000000    0.002828
    3.500000    0.589971    0.854695    0.417300    0.000000    0.000000   -0.064830
    3.600000    0.634509    0.842570    0.482297    0.000000    0.000000   -0.082600
    3.700000    1.080498    1.297417    0.613360    0.000000    0.000000   -0.168576
    3.800000    0.551958    0.725738    0.579181    0.000000    0.000000    0.081818
    3.900000    0.885315    0.788875    1.908940    0.000000    0.000000    0.530060
    4.000000    1.208140    1.290486    0.904818    0.000000    0.000000    0.129360
    4.100000    1.081806    0.905706    0.842027    0.000000    0.000000    0.126570
    4.200000    1.061495    0.720798    0.863281    0.000000    0.000000   -0.004305
    4.300000    0.958381    0.851301    0.878420    0.000000    0.000000   -0.080156
    4.400000    1.104141    0.636174    0.695512    0.000000    0.000000   -0.108331
    4.500000    0.934256    0.743083    0.525814    0.000000    0.000000    0.053947
    4.600000    1.145594    1.193528    0.602729    0.000000    0.000000    0.045827
    4.700000    1.223014    1.448932    0.806009    0.000000    0.000000   -0.032617
    4.800000    2.109483    1.341827    0.993955    0.000000    0.000000   -0.050152
    4.900000    1.004436    0.720696    0.729988    0.000000    0.000000    0.128612
    5.000000    1.189881    0.988863    0.775139    0.000000    0.000000    0.077245
    5.100000    1.382761    1.139143    0.713377    0.000000    0.000000   -0.019891
    5.200000    1.571850    1.208486    0.624609    0.000000    0.000000   -0.037765
    5.300000    1.943385    1.283472    0.609717    0.000000    0.000000    0.023883
    5.400000    1.696478    1.263927    0.621194    0.000000    0.000000    0.099427
    5.500000    1.328154    1.080388    0.711716    0.000000    0.000000    0.048194
    5.600000    1.510803    1.288667    0.786116    0.000000    0.000000    0.110207
    5.700000    1.306282    1.529067    0.958358    0.000000    0.000000    0.123682
    5.800000    1.496765    2.348133    1.092518    0.000000    0.000000    0.254817
    5.900000    1.362779    2.289620    1.114483    0.000000    0.000000    0.378230
    6.000000    0.996324    1.603497    1.062690    0.000000    0.000000    0.354834
    6.100000    1.176085    1.208348    1.071779    0.000000    0.000000    0.406973
    6.200000    0.965142    1.099510    1.049205    0.000000    0.000000    0.139070
    6.300000    1.106979    1.760692    1.059907    0.000000    0.000000   -0.023691
    6.400000    1.328389    1.353916    1.021094    0.000000    0.000000   -0.193732
    6.500000    1.464364    1.591958    1.258946    0.000000    0.000000   -0.034945
    6.600000    2.023924    1.786301    1.366388    0.000000    0.000000   -0.023449
    6.700000    1.633762    1.501695    1.327010    0.000000    0.000000   -0.074706
    6.800000    1.873770    1.658363    1.243148    0.000000    0.000000    0.080292
    6.900000    1.417664    1.557388    1.676258    0.000000    0.000000    0.336899
    7.000000    1.479636    1.819333    1.273803    0.000000    0.000000    0.312201
    7.100000    1.122726    1.459978    1.309294    0.000000    0.000000    0.233935
    7.200000    1.353775    1.650759    1.438918    0.000000    0.000000    0.357192
    7.300000    1.544261    1.779636    1.542439    0.000000    0.000000    0.312858
    7.400000    1.890323    2.005295    1.697903    0.000000    0.000000    0.277468
    7.500000    1.755557    1.719658    1.741149    0.000000    0.000000    0.152150
    7.600000    1.483315    1.449975    1.811370    0.000000    0.000000    0.027891
    7.700000    1.442311    1.382578    1.744218    0.000000    0.000000    0.035909
    7.800000    1.434239    1.938528    2.054348    0.000000    0.000000   -0.012492
    7.900000    1.555496    2.038780    1.932595    0.000000    0.000000   -0.127643
    8.000000    1.569847    2.097443    1.530772    0.000000    0.000000   -0.014253
    8.100000    1.444836    1.761844    1.512848    0.000000    0.000000   -0.108665
    8.200000    1.538677    1.563138    1.599498    0.000000    0.000000   -0.051618
    8.300000    1.479369    1.394408    1.636396    0.000000    0.000000   -0.087157
    8.400000    1.655502    1.762339    1.822399    0.000000    0.000000   -0.179017
    8.500000    1.779272    1.632229    1.813637    0.000000    0.000000   -0.187311
    8.600000    1.930656    1.681547    2.506534    0.000000    0.000000    0.184362
    8.700000    1.544695    1.879632    1.901822    0.000000    0.000000   -0.259588
    8.800000    1.784808    1.733990    1.831469    0.000000    0.000000   -0.069109
    8.900000    1.999302    1.658971    1.787750    0.000000    0.000000   -0.023845
    9.000000    1.847514    1.553759    1.871757    0.000000    0.000000   -0.171883
    9.100000    1.942505    1.547615    1.906382    0.000000    0.000000   -0.276567
    9.200000    1.793056    1.481984    1.908956    0.000000    0.000000   -0.151823
    9.300000    1.464895    1.605910    1.670228    0.000000    0.000000   -0.095867
    9.400000    1.550823    1.626001    1.852604    0.000000    0.000000   -0.039076
    9.500000    1.451245    1.589101    1.775586    0.000000    0.000000    0.030983
    9.600000    1.495175    1.740279    1.773458    0.000000    0.000000   -0.065630
    9.700000    1.413633    1.650629    1.891271    0.000000    0.000000   -0.058324
    9.800000    1.515543    1.617076    1.906156    0.000000    0.000000   -0.045057
    9.900000    1.598764    1.729080    1.667574    0.000000    0.000000   -0.077923
   10.000000    1.472068    1.723153    1.644744    0.000000    0.000000   -0.098895
   10.100000    1.553200    1.741454    1.606514    0.000000    0.000000   -0.129003
   10.200000    1.559260    2.303348    1.667893    0.000000    0.000000   -0.095301
   10.300000    1.514589    1.689066    1.524755    0.000000    0.000000   -0.061736
   10.400000    1.506895    1.756719    1.581764    0.000000    0.000000   -0.011559
   10.500000    1.450354    1.725165    1.456864    0.000000    0.000000    0.025483
   10.600000    1.683887    1.534495    1.464668    0.000000    0.000000   -0.024334
   10.700000    1.490008    1.627238    1.432042    0.000000    0.000000   -0.029840
   10.800000    1.695750    1.658151    1.378285    0.000000    0.000000   -0.023672
   10.900000    1.464949    1.780730    1.258297    0.000000    0.000000   -0.053574
   11.000000    1.545499    1.420920    1.388789    0.000000    0.000000   -0.016074
   11.100000    1.530760    1.418107    1.496821    0.000000    0.000000    0.135689
   11.200000    1.356188    1.333466    1.313784    0.000000    0.000000    0.041292
   11.300000    1.515517    1.304370    1.364072    0.000000    0.000000   -0.053500
   11.400000    1.376489    1.395225    1.624282    0.000000    0.000000   -0.005054
   11.500000    1.338141    1.224484    1.463863    0.000000    0.000000    0.063849
   12.000000    1.273579    1.382978    1.291440    0.000000    0.000000   -0.051186
   12.500000    1.333511    1.216032    1.351942    0.000000    0.000000   -0.080724
   13.000000    1.405629    1.069561    1.249194    0.000000    0.000000   -0.028686
   13.500000    1.158087    1.136566    1.214077    0.000000    0.000000    0.039692
   14.000000    1.078161    1.176414    1.226196    0.000000    0.000000   -0.028705
   14.500000    1.330923    1.201406    1.309883    0.000000    0.000000    0.034965
   15.000000    1.280266    1.182770    1.275480    0.000000    0.000000    0.131298
   15.500000    1.196139    1.284707    1.217465    0.000000    0.000000    0.068545
   16.000000    1.282909    1.308677    1.460444    0.000000    0.000000   -0.000571
   16.500000    1.258857    1.234346    1.406949    0.000000    0.000000   -0.001038
   17.000000    1.463430    1.484609    1.501851    0.000000    0.000000   -0.061746
   17.500000    1.433720    1.468033    1.504343    0.000000    0.000000    0.010887
   18.000000    1.665884    1.487638    1.517004    0.000000    0.000000    0.042203
   18.500000    1.735807    1.689963    1.456394    0.000000    0.000000    0.066220
   19.000000    1.672246    1.734757    1.731218    0.000000    0.000000    0.037163
   19.500000    1.392506    1.504498    1.453358    0.000000    0.000000    0.076316
   20.000000    1.258449    1.375849    1.426037    0.000000    0.000000    0.022716
   20.500000    1.369821    1.550854    1.603684    0.000000    0.000000    0.006270
   21.000000    1.503671    1.365074    1.456580    0.000000    0.000000    0.085668
   21.500000    1.259182    1.230154    1.318088    0.000000    0.000000    0.097692
   22.000000    1.337216    1.315378    1.212249    0.000000    0.000000    0.107313
   22.500000    1.263114    1.153670    1.150333    0.000000    0.000000    0.056812
   23.000000    1.102179    1.251545    1.189560    0.000000    0.000000   -0.007000
   23.500000    1.124059    1.025116    1.073413    0.000000    0.000000    0.044450
```

Every transition under 30 eV was moved up by the 1.207 eV that brings the gap to HSE06's, with its dipole kept, and ε₁ was found again. That takes the mean static permittivity from 2.82 to 2.59, with principal values from 2.51 to 2.66.

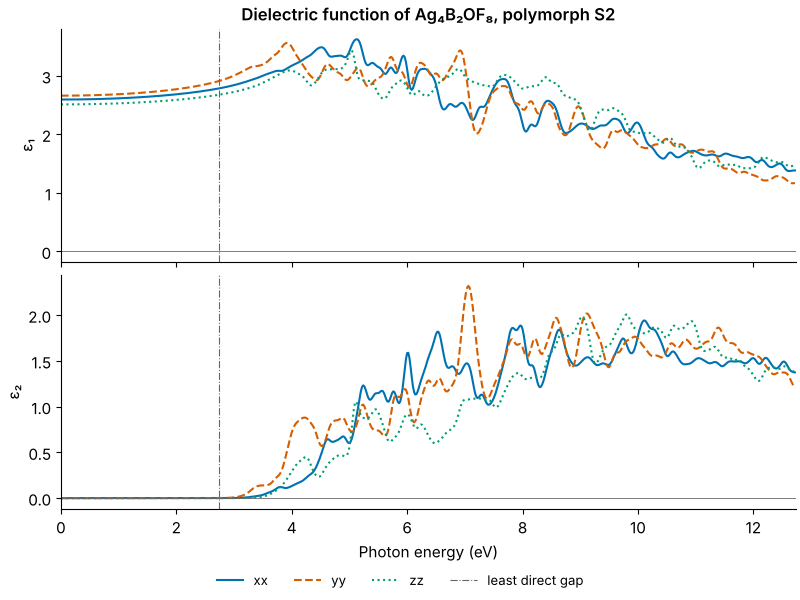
The real (top) and imaginary (bottom) diagonal parts of the dielectric tensor from independent transitions in r²SCAN+rVV10, moved up by 1.21 eV to HSE06's gap, smoothed by 0.05 eV.

The table gives the tensor that results, in the axes above, each value as a mean over 0.02 eV. The complex index is n + ik = √ε, the absorption coefficient is α = 4πk/λ, and the reflectance face on is |(√ε − 1)/(√ε + 1)|². In the table n, k and α are those of the mean of the tensor's diagonal, and R is the mean over its three principal polarisations.

| Energy (eV) | ε₁ xx | ε₁ yy | ε₁ zz | ε₁ xz | ε₂ xx | ε₂ yy | ε₂ zz | ε₂ xz | n | k | α (1/µm) | R (%) |
| --- | --- | --- | --- | --- | --- | --- | --- | --- | --- | --- | --- | --- |
| 0.0 | 2.60 | 2.66 | 2.51 | 0.02 | 0.00 | 0.00 | 0.00 | 0.00 | 1.609 | 0.000 | 0.00 | 5.5 |
| 0.5 | 2.60 | 2.67 | 2.52 | 0.02 | 0.00 | 0.00 | 0.00 | 0.00 | 1.611 | 0.000 | 0.00 | 5.5 |
| 1.0 | 2.62 | 2.69 | 2.53 | 0.02 | 0.00 | 0.00 | 0.00 | 0.00 | 1.616 | 0.000 | 0.00 | 5.5 |
| 1.5 | 2.64 | 2.72 | 2.55 | 0.02 | 0.00 | 0.00 | 0.00 | 0.00 | 1.624 | 0.000 | 0.00 | 5.7 |
| 1.8 | 2.67 | 2.75 | 2.57 | 0.02 | 0.00 | 0.00 | 0.00 | 0.00 | 1.632 | 0.000 | 0.00 | 5.8 |
| 1.9 | 2.68 | 2.76 | 2.58 | 0.02 | 0.00 | 0.00 | 0.00 | 0.00 | 1.635 | 0.000 | 0.00 | 5.8 |
| 2.0 | 2.68 | 2.77 | 2.59 | 0.02 | 0.00 | 0.00 | 0.00 | 0.00 | 1.638 | 0.000 | 0.00 | 5.8 |
| 2.1 | 2.70 | 2.79 | 2.60 | 0.02 | 0.00 | 0.00 | 0.00 | 0.00 | 1.641 | 0.000 | 0.00 | 5.9 |
| 2.2 | 2.71 | 2.80 | 2.61 | 0.02 | 0.00 | 0.00 | 0.00 | 0.00 | 1.645 | 0.000 | 0.00 | 5.9 |
| 2.3 | 2.72 | 2.82 | 2.62 | 0.02 | 0.00 | 0.00 | 0.00 | 0.00 | 1.649 | 0.000 | 0.00 | 6.0 |
| 2.4 | 2.73 | 2.83 | 2.63 | 0.02 | 0.00 | 0.00 | 0.00 | 0.00 | 1.653 | 0.000 | 0.00 | 6.1 |
| 2.5 | 2.75 | 2.85 | 2.64 | 0.02 | 0.00 | 0.00 | 0.00 | 0.00 | 1.658 | 0.000 | 0.00 | 6.1 |
| 2.6 | 2.76 | 2.88 | 2.66 | 0.02 | 0.00 | 0.00 | 0.00 | 0.00 | 1.663 | 0.000 | 0.00 | 6.2 |
| 2.7 | 2.78 | 2.90 | 2.67 | 0.03 | 0.00 | 0.00 | 0.00 | 0.00 | 1.668 | 0.000 | 0.00 | 6.3 |
| 2.8 | 2.80 | 2.93 | 2.69 | 0.03 | 0.00 | 0.00 | 0.00 | 0.00 | 1.675 | 0.000 | 0.00 | 6.4 |
| 2.9 | 2.82 | 2.96 | 2.71 | 0.03 | 0.00 | 0.00 | 0.00 | 0.00 | 1.682 | 0.000 | 0.01 | 6.5 |
| 3.0 | 2.84 | 3.00 | 2.73 | 0.03 | 0.00 | 0.01 | 0.00 | 0.00 | 1.690 | 0.001 | 0.02 | 6.6 |
| 3.1 | 2.87 | 3.05 | 2.75 | 0.03 | 0.00 | 0.02 | 0.00 | 0.00 | 1.700 | 0.002 | 0.07 | 6.7 |
| 3.2 | 2.90 | 3.11 | 2.77 | 0.03 | 0.01 | 0.04 | 0.00 | 0.00 | 1.710 | 0.005 | 0.15 | 6.9 |
| 3.3 | 2.93 | 3.16 | 2.80 | 0.03 | 0.01 | 0.09 | 0.01 | 0.01 | 1.722 | 0.011 | 0.36 | 7.0 |
| 3.4 | 2.96 | 3.16 | 2.84 | 0.03 | 0.02 | 0.13 | 0.01 | 0.01 | 1.729 | 0.016 | 0.55 | 7.1 |
| 3.5 | 3.00 | 3.19 | 2.88 | 0.02 | 0.03 | 0.14 | 0.01 | 0.01 | 1.739 | 0.018 | 0.64 | 7.3 |
| 3.6 | 3.04 | 3.25 | 2.93 | 0.01 | 0.06 | 0.14 | 0.03 | 0.02 | 1.754 | 0.022 | 0.82 | 7.5 |
| 3.7 | 3.08 | 3.37 | 2.99 | -0.01 | 0.08 | 0.22 | 0.07 | 0.00 | 1.774 | 0.035 | 1.30 | 7.8 |
| 3.8 | 3.08 | 3.43 | 3.03 | -0.04 | 0.14 | 0.22 | 0.11 | -0.01 | 1.784 | 0.044 | 1.71 | 7.9 |
| 3.9 | 3.12 | 3.58 | 3.09 | -0.01 | 0.10 | 0.47 | 0.19 | -0.08 | 1.808 | 0.070 | 2.77 | 8.3 |
| 4.0 | 3.18 | 3.53 | 3.10 | 0.02 | 0.13 | 0.76 | 0.29 | -0.08 | 1.811 | 0.109 | 4.41 | 8.5 |
| 4.1 | 3.22 | 3.32 | 3.05 | 0.06 | 0.17 | 0.84 | 0.39 | -0.10 | 1.792 | 0.129 | 5.36 | 8.3 |
| 4.2 | 3.28 | 3.18 | 3.00 | 0.12 | 0.18 | 0.89 | 0.43 | -0.07 | 1.781 | 0.141 | 6.00 | 8.2 |
| 4.3 | 3.33 | 3.00 | 2.81 | 0.20 | 0.26 | 0.88 | 0.46 | -0.03 | 1.751 | 0.152 | 6.64 | 7.8 |
| 4.4 | 3.43 | 2.94 | 2.89 | 0.08 | 0.29 | 0.94 | 0.33 | 0.10 | 1.763 | 0.148 | 6.60 | 8.0 |
| 4.5 | 3.49 | 3.01 | 3.04 | 0.04 | 0.46 | 0.54 | 0.22 | 0.05 | 1.788 | 0.113 | 5.17 | 8.1 |
| 4.6 | 3.50 | 3.28 | 3.12 | 0.04 | 0.77 | 0.63 | 0.36 | 0.04 | 1.824 | 0.161 | 7.50 | 8.8 |
| 4.7 | 3.34 | 3.14 | 3.11 | 0.03 | 0.59 | 0.85 | 0.42 | -0.06 | 1.796 | 0.172 | 8.17 | 8.5 |
| 4.8 | 3.33 | 3.05 | 3.10 | 0.12 | 0.63 | 0.84 | 0.48 | -0.08 | 1.787 | 0.183 | 8.90 | 8.4 |
| 4.9 | 3.34 | 2.95 | 3.14 | 0.13 | 0.85 | 1.06 | 0.51 | -0.06 | 1.787 | 0.226 | 11.20 | 8.6 |
| 5.0 | 3.40 | 2.95 | 3.34 | 0.27 | 0.54 | 0.72 | 0.46 | 0.04 | 1.804 | 0.159 | 8.04 | 8.5 |
| 5.1 | 3.64 | 3.10 | 3.06 | 0.08 | 0.85 | 0.76 | 1.70 | 0.49 | 1.832 | 0.301 | 15.58 | 9.9 |
| 5.2 | 3.67 | 3.22 | 2.98 | -0.07 | 1.23 | 1.18 | 0.89 | 0.14 | 1.839 | 0.299 | 15.76 | 9.7 |
| 5.3 | 3.09 | 2.78 | 2.92 | 0.01 | 1.11 | 0.92 | 0.84 | 0.11 | 1.734 | 0.276 | 14.85 | 8.2 |
| 5.4 | 3.30 | 2.89 | 2.94 | 0.05 | 1.05 | 0.72 | 0.87 | 0.01 | 1.762 | 0.250 | 13.67 | 8.4 |
| 5.5 | 3.13 | 3.01 | 2.66 | -0.26 | 0.99 | 0.81 | 0.91 | -0.01 | 1.732 | 0.261 | 14.52 | 8.0 |
| 5.6 | 2.92 | 3.03 | 2.55 | 0.14 | 1.26 | 0.67 | 0.80 | -0.06 | 1.704 | 0.267 | 15.16 | 7.7 |
| 5.7 | 3.22 | 3.39 | 2.77 | 0.10 | 0.94 | 0.73 | 0.55 | 0.04 | 1.781 | 0.208 | 12.03 | 8.4 |
| 5.8 | 2.89 | 3.07 | 2.84 | 0.01 | 1.18 | 1.24 | 0.65 | 0.04 | 1.739 | 0.294 | 17.29 | 8.4 |
| 5.9 | 3.40 | 3.21 | 3.00 | -0.05 | 1.04 | 1.13 | 0.77 | 0.01 | 1.810 | 0.271 | 16.23 | 9.2 |
| 6.0 | 3.42 | 2.88 | 2.81 | 0.01 | 1.96 | 1.30 | 0.98 | -0.04 | 1.786 | 0.396 | 24.10 | 9.8 |
| 6.1 | 2.77 | 2.98 | 2.60 | 0.15 | 1.07 | 0.75 | 0.79 | 0.13 | 1.688 | 0.258 | 15.95 | 7.4 |
| 6.2 | 3.16 | 3.29 | 2.81 | 0.04 | 1.19 | 0.96 | 0.77 | 0.07 | 1.779 | 0.275 | 17.26 | 8.8 |
| 6.3 | 3.16 | 3.19 | 2.65 | -0.06 | 1.35 | 1.15 | 0.75 | -0.03 | 1.759 | 0.308 | 19.69 | 8.7 |
| 6.4 | 3.01 | 2.89 | 2.68 | 0.09 | 1.60 | 1.34 | 0.63 | -0.07 | 1.726 | 0.344 | 22.34 | 8.6 |
| 6.5 | 2.97 | 3.13 | 2.85 | 0.14 | 1.87 | 1.24 | 0.58 | 0.00 | 1.763 | 0.349 | 23.00 | 9.3 |
| 6.6 | 2.35 | 2.85 | 2.91 | 0.14 | 1.69 | 1.28 | 0.63 | 0.09 | 1.683 | 0.357 | 23.85 | 8.4 |
| 6.7 | 2.49 | 3.12 | 2.97 | 0.16 | 1.36 | 1.08 | 0.73 | 0.03 | 1.719 | 0.307 | 20.88 | 8.3 |
| 6.8 | 2.45 | 3.17 | 3.03 | 0.14 | 1.54 | 1.28 | 0.78 | 0.11 | 1.733 | 0.346 | 23.88 | 8.8 |
| 6.9 | 2.53 | 3.47 | 3.19 | 0.15 | 1.30 | 1.49 | 0.92 | 0.13 | 1.784 | 0.347 | 24.25 | 9.4 |
| 7.0 | 2.50 | 3.22 | 2.95 | 0.20 | 1.51 | 2.30 | 1.08 | 0.24 | 1.762 | 0.463 | 32.86 | 10.1 |
| 7.1 | 2.23 | 2.33 | 2.94 | 0.18 | 1.41 | 2.36 | 1.09 | 0.34 | 1.656 | 0.489 | 35.21 | 9.4 |
| 7.2 | 2.36 | 1.92 | 2.90 | -0.01 | 0.99 | 1.64 | 1.08 | 0.37 | 1.595 | 0.387 | 28.24 | 7.7 |
| 7.3 | 2.43 | 2.11 | 2.85 | -0.15 | 1.33 | 1.26 | 1.09 | 0.45 | 1.615 | 0.379 | 28.07 | 7.8 |
| 7.4 | 2.61 | 2.57 | 2.90 | -0.34 | 0.97 | 1.08 | 1.05 | 0.16 | 1.670 | 0.310 | 23.25 | 7.6 |
| 7.5 | 2.81 | 2.80 | 2.81 | -0.34 | 1.08 | 1.35 | 1.01 | 0.01 | 1.709 | 0.336 | 25.51 | 8.3 |
| 7.6 | 2.96 | 2.85 | 3.01 | -0.17 | 1.31 | 1.35 | 1.01 | -0.19 | 1.750 | 0.349 | 26.91 | 8.9 |
| 7.7 | 2.94 | 2.84 | 3.03 | 0.04 | 1.52 | 1.51 | 1.19 | -0.09 | 1.759 | 0.401 | 31.27 | 9.5 |
| 7.8 | 2.77 | 2.65 | 2.99 | 0.06 | 1.95 | 1.78 | 1.33 | -0.03 | 1.743 | 0.484 | 38.23 | 10.2 |
| 7.9 | 2.47 | 2.55 | 2.89 | 0.20 | 1.68 | 1.52 | 1.34 | -0.10 | 1.685 | 0.449 | 35.96 | 9.2 |
| 8.0 | 2.09 | 2.33 | 2.73 | 0.08 | 2.00 | 1.70 | 1.28 | 0.14 | 1.626 | 0.511 | 41.41 | 9.3 |
| 8.1 | 2.10 | 2.57 | 2.83 | 0.21 | 1.35 | 1.52 | 1.40 | 0.23 | 1.639 | 0.434 | 35.64 | 8.3 |
| 8.2 | 2.01 | 2.55 | 2.76 | 0.00 | 1.55 | 1.81 | 1.37 | 0.32 | 1.635 | 0.481 | 40.00 | 8.9 |
| 8.3 | 2.35 | 2.32 | 2.83 | 0.06 | 1.11 | 1.46 | 1.29 | 0.24 | 1.629 | 0.394 | 33.18 | 7.8 |
| 8.4 | 2.61 | 2.53 | 3.06 | -0.01 | 1.31 | 1.66 | 1.40 | 0.34 | 1.708 | 0.427 | 36.40 | 9.2 |
| 8.5 | 2.53 | 2.51 | 2.85 | -0.21 | 1.58 | 1.80 | 1.57 | 0.32 | 1.694 | 0.488 | 42.03 | 9.8 |
| 8.6 | 2.43 | 2.10 | 2.92 | -0.19 | 1.88 | 2.11 | 1.68 | 0.27 | 1.674 | 0.565 | 49.27 | 10.6 |
| 8.7 | 1.94 | 2.07 | 2.60 | -0.47 | 1.79 | 1.82 | 1.78 | 0.24 | 1.588 | 0.565 | 49.83 | 9.9 |
| 8.8 | 2.03 | 2.05 | 2.70 | -0.29 | 1.53 | 1.43 | 1.77 | 0.05 | 1.583 | 0.498 | 44.43 | 8.6 |
| 8.9 | 2.09 | 2.40 | 2.59 | -0.36 | 1.46 | 1.39 | 1.78 | 0.04 | 1.609 | 0.480 | 43.28 | 8.6 |
| 9.0 | 2.20 | 2.53 | 2.50 | -0.29 | 1.46 | 1.87 | 2.04 | -0.03 | 1.645 | 0.544 | 49.60 | 9.7 |
| 9.1 | 2.18 | 2.24 | 2.21 | -0.20 | 1.54 | 2.02 | 1.91 | -0.10 | 1.593 | 0.572 | 52.77 | 9.6 |
| 9.2 | 2.09 | 1.94 | 2.03 | -0.23 | 1.53 | 1.96 | 1.53 | -0.02 | 1.524 | 0.549 | 51.15 | 8.7 |
| 9.3 | 2.13 | 1.83 | 2.38 | -0.24 | 1.43 | 1.78 | 1.50 | -0.13 | 1.541 | 0.510 | 48.09 | 8.4 |
| 9.4 | 2.17 | 1.71 | 2.43 | -0.12 | 1.52 | 1.61 | 1.62 | -0.10 | 1.539 | 0.515 | 49.08 | 8.4 |
| 9.5 | 2.21 | 1.99 | 2.38 | -0.19 | 1.45 | 1.37 | 1.63 | -0.09 | 1.556 | 0.475 | 45.78 | 7.9 |
| 9.6 | 2.28 | 2.09 | 2.44 | -0.18 | 1.61 | 1.71 | 1.82 | -0.14 | 1.599 | 0.536 | 52.18 | 9.2 |
| 9.7 | 2.33 | 2.16 | 2.37 | -0.12 | 1.71 | 1.56 | 1.84 | -0.21 | 1.603 | 0.531 | 52.24 | 9.1 |
| 9.8 | 1.96 | 2.03 | 2.24 | -0.11 | 1.74 | 1.68 | 2.17 | -0.05 | 1.560 | 0.597 | 59.35 | 9.7 |
| 9.9 | 2.09 | 1.98 | 2.01 | -0.03 | 1.55 | 1.79 | 1.87 | -0.24 | 1.533 | 0.567 | 56.93 | 9.0 |
| 10.0 | 2.26 | 1.80 | 2.06 | 0.04 | 1.78 | 1.75 | 1.84 | -0.08 | 1.541 | 0.581 | 58.89 | 9.3 |
| 10.1 | 2.02 | 1.78 | 2.05 | -0.09 | 2.00 | 1.68 | 1.78 | -0.02 | 1.519 | 0.599 | 61.29 | 9.4 |
| 10.2 | 1.79 | 1.75 | 2.07 | -0.12 | 1.83 | 1.56 | 1.83 | -0.17 | 1.489 | 0.585 | 60.48 | 8.9 |
| 10.3 | 1.69 | 1.86 | 1.94 | 0.00 | 1.91 | 1.55 | 1.90 | -0.26 | 1.481 | 0.604 | 63.03 | 9.2 |
| 10.4 | 1.65 | 1.83 | 1.89 | 0.10 | 1.75 | 1.49 | 1.87 | -0.16 | 1.460 | 0.584 | 61.54 | 8.7 |
| 10.5 | 1.63 | 1.96 | 1.90 | 0.07 | 1.47 | 1.58 | 1.66 | -0.09 | 1.456 | 0.539 | 57.35 | 7.9 |
| 10.6 | 1.63 | 1.75 | 1.90 | 0.19 | 1.65 | 1.69 | 1.93 | -0.11 | 1.457 | 0.603 | 64.78 | 9.0 |
| 10.7 | 1.59 | 1.81 | 1.79 | 0.05 | 1.48 | 1.60 | 1.80 | 0.04 | 1.433 | 0.569 | 61.70 | 8.2 |
| 10.8 | 1.70 | 1.83 | 1.82 | -0.10 | 1.44 | 1.75 | 1.82 | -0.07 | 1.454 | 0.575 | 62.89 | 8.4 |
| 10.9 | 1.70 | 1.67 | 1.72 | -0.03 | 1.43 | 1.69 | 1.92 | -0.05 | 1.429 | 0.589 | 65.02 | 8.5 |
| 11.0 | 1.75 | 1.71 | 1.47 | 0.06 | 1.50 | 1.60 | 1.89 | -0.07 | 1.410 | 0.590 | 65.75 | 8.5 |
| 11.1 | 1.67 | 1.76 | 1.47 | 0.00 | 1.55 | 1.68 | 1.60 | -0.07 | 1.402 | 0.574 | 64.58 | 8.1 |
| 11.2 | 1.62 | 1.65 | 1.57 | -0.04 | 1.50 | 1.76 | 1.62 | -0.09 | 1.397 | 0.583 | 66.13 | 8.2 |
| 11.3 | 1.70 | 1.76 | 1.59 | 0.07 | 1.51 | 1.74 | 1.62 | -0.11 | 1.418 | 0.574 | 65.69 | 8.2 |
| 11.4 | 1.59 | 1.59 | 1.44 | 0.07 | 1.52 | 1.97 | 1.64 | -0.06 | 1.386 | 0.617 | 71.33 | 8.7 |
| 11.5 | 1.69 | 1.38 | 1.48 | 0.05 | 1.47 | 1.71 | 1.51 | -0.07 | 1.359 | 0.576 | 67.13 | 7.9 |
| 11.6 | 1.63 | 1.44 | 1.45 | 0.06 | 1.51 | 1.70 | 1.55 | -0.03 | 1.359 | 0.584 | 68.64 | 8.0 |
| 11.7 | 1.63 | 1.36 | 1.54 | 0.11 | 1.47 | 1.70 | 1.47 | 0.02 | 1.355 | 0.571 | 67.72 | 7.8 |
| 11.8 | 1.57 | 1.36 | 1.38 | -0.02 | 1.55 | 1.54 | 1.48 | 0.02 | 1.328 | 0.573 | 68.47 | 7.6 |
| 11.9 | 1.62 | 1.33 | 1.44 | -0.02 | 1.49 | 1.63 | 1.45 | -0.04 | 1.337 | 0.570 | 68.70 | 7.6 |
| 12.0 | 1.57 | 1.32 | 1.44 | 0.01 | 1.63 | 1.62 | 1.37 | -0.02 | 1.333 | 0.578 | 70.24 | 7.7 |
| 12.1 | 1.54 | 1.30 | 1.56 | 0.01 | 1.44 | 1.63 | 1.25 | -0.03 | 1.326 | 0.542 | 66.51 | 7.1 |
| 12.2 | 1.56 | 1.22 | 1.64 | 0.02 | 1.58 | 1.45 | 1.42 | -0.02 | 1.335 | 0.557 | 68.81 | 7.4 |
| 12.3 | 1.45 | 1.22 | 1.58 | 0.04 | 1.48 | 1.39 | 1.43 | 0.09 | 1.310 | 0.548 | 68.26 | 7.1 |
| 12.4 | 1.48 | 1.32 | 1.50 | -0.06 | 1.38 | 1.36 | 1.37 | 0.06 | 1.306 | 0.524 | 65.83 | 6.6 |
| 12.5 | 1.56 | 1.28 | 1.57 | -0.08 | 1.50 | 1.32 | 1.38 | -0.04 | 1.323 | 0.528 | 66.95 | 6.8 |
| 12.6 | 1.33 | 1.20 | 1.45 | 0.01 | 1.40 | 1.37 | 1.49 | 0.00 | 1.280 | 0.555 | 70.94 | 7.0 |
| 12.7 | 1.39 | 1.17 | 1.51 | -0.02 | 1.35 | 1.19 | 1.38 | 0.05 | 1.273 | 0.514 | 66.21 | 6.3 |
| 13.0 | 1.40 | 1.47 | 1.47 | -0.01 | 1.44 | 1.21 | 1.35 | -0.12 | 1.306 | 0.509 | 67.08 | 6.3 |
| 13.5 | 1.50 | 1.38 | 1.50 | 0.01 | 1.18 | 1.22 | 1.28 | -0.09 | 1.297 | 0.473 | 64.77 | 5.7 |
| 14.0 | 1.32 | 1.26 | 1.42 | 0.10 | 1.46 | 1.15 | 1.24 | -0.05 | 1.260 | 0.508 | 72.04 | 6.1 |
| 14.5 | 1.33 | 1.50 | 1.39 | 0.06 | 1.16 | 1.15 | 1.23 | -0.03 | 1.273 | 0.464 | 68.18 | 5.4 |
| 15.0 | 1.37 | 1.43 | 1.41 | 0.03 | 1.06 | 1.26 | 1.29 | -0.04 | 1.276 | 0.472 | 71.74 | 5.5 |
| 15.5 | 1.50 | 1.42 | 1.40 | 0.13 | 1.24 | 1.29 | 1.19 | 0.00 | 1.292 | 0.479 | 75.25 | 5.8 |
| 16.0 | 1.36 | 1.29 | 1.25 | 0.10 | 1.27 | 1.25 | 1.35 | 0.04 | 1.251 | 0.516 | 83.63 | 6.2 |
| 16.5 | 1.26 | 1.43 | 1.37 | 0.02 | 1.26 | 1.11 | 1.30 | 0.13 | 1.261 | 0.485 | 81.04 | 5.7 |
| 17.0 | 1.22 | 1.39 | 1.43 | 0.01 | 1.23 | 1.20 | 1.33 | -0.02 | 1.262 | 0.497 | 85.64 | 5.9 |
| 17.5 | 1.37 | 1.37 | 1.43 | -0.05 | 1.23 | 1.27 | 1.34 | 0.05 | 1.281 | 0.500 | 88.64 | 6.0 |
| 18.0 | 1.43 | 1.33 | 1.43 | -0.02 | 1.28 | 1.35 | 1.31 | -0.01 | 1.286 | 0.509 | 92.91 | 6.2 |
| 18.5 | 1.40 | 1.43 | 1.16 | 0.00 | 1.36 | 1.38 | 1.55 | -0.03 | 1.280 | 0.559 | 104.79 | 7.2 |
| 19.0 | 1.27 | 1.31 | 1.11 | 0.09 | 1.56 | 1.49 | 1.42 | -0.04 | 1.257 | 0.593 | 114.15 | 7.7 |
| 19.5 | 0.99 | 1.13 | 1.11 | 0.02 | 1.71 | 1.55 | 1.43 | -0.01 | 1.220 | 0.640 | 126.59 | 8.6 |
| 20.0 | 1.00 | 0.94 | 1.06 | 0.03 | 1.75 | 1.46 | 1.74 | -0.05 | 1.211 | 0.683 | 138.42 | 9.5 |
| 20.5 | 0.71 | 0.74 | 0.88 | 0.02 | 1.52 | 1.35 | 1.50 | -0.03 | 1.102 | 0.661 | 137.43 | 9.2 |
| 21.0 | 0.78 | 0.82 | 0.86 | 0.07 | 1.37 | 1.31 | 1.33 | 0.01 | 1.092 | 0.611 | 130.06 | 8.1 |
| 21.5 | 0.81 | 0.80 | 0.86 | 0.10 | 1.26 | 1.41 | 1.41 | 0.14 | 1.099 | 0.620 | 135.08 | 8.3 |
| 22.0 | 0.87 | 0.70 | 0.74 | -0.04 | 1.59 | 1.34 | 1.46 | 0.07 | 1.100 | 0.666 | 148.45 | 9.4 |
| 22.5 | 0.32 | 0.59 | 0.37 | -0.01 | 1.38 | 1.31 | 1.52 | 0.13 | 0.973 | 0.721 | 164.31 | 11.8 |
| 23.0 | 0.42 | 0.50 | 0.37 | 0.01 | 1.25 | 1.19 | 1.27 | 0.00 | 0.932 | 0.663 | 154.57 | 10.7 |
| 23.5 | 0.43 | 0.49 | 0.47 | 0.00 | 1.17 | 1.41 | 1.22 | 0.03 | 0.953 | 0.664 | 158.17 | 10.4 |
| 24.0 | 0.47 | 0.43 | 0.51 | -0.01 | 1.09 | 1.08 | 1.19 | 0.11 | 0.919 | 0.610 | 148.47 | 9.4 |
| 24.5 | 0.43 | 0.48 | 0.39 | -0.06 | 1.10 | 1.12 | 1.17 | 0.08 | 0.906 | 0.624 | 154.90 | 9.9 |
| 25.0 | 0.40 | 0.42 | 0.26 | -0.09 | 1.07 | 1.10 | 1.12 | -0.01 | 0.871 | 0.629 | 159.45 | 10.7 |

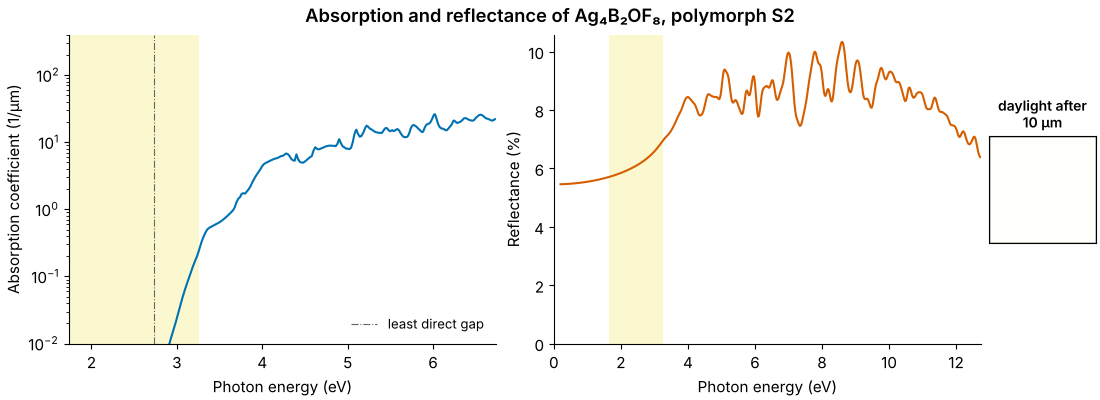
The absorption coefficient of the mean permittivity (left), and the reflectance face on as a mean over polarisations, smoothed by 0.05 eV (middle), moved up by 1.21 eV to HSE06's gap. Yellow marks the visible range. The square is the colour of daylight after 10 µm of the crystal, with no loss to reflection.

Daylight that has passed 10 µm of the crystal has the CIELAB coordinates L* 100, a* -1, b* 2, which is colourless. With no shift it has L* 35, a* 58, b* 59, which is dark red. Daylight and the eye are the CIE's standards, D65 and the observer of 1931. Excitons, which are left out, absorb below the gap, and so could colour it.

These are the most prominent peaks of the mean ε₂ between bands below 13 eV, after smoothing by 0.1 eV. The shares are those of the transitions within 0.25 eV of each, by the shells on which they start and end.

| Energy (eV) | ε₂ | Largest shares |
| --- | --- | --- |
| 7.06 | 1.51 | Ag d → Ag s 24%, Ag d → F p 15% and Ag d → Ag d 8% |
| 7.90 | 1.61 | Ag d → Ag s 17%, Ag d → F p 12% and F p → Ag s 10% |
| 8.62 | 1.77 | Ag d → Ag s 16%, Ag d → F p 14% and Ag d → Ag p 12% |
| 10.06 | 1.79 | Ag d → Ag p 16%, Ag d → F p 14% and F p → Ag s 11% |

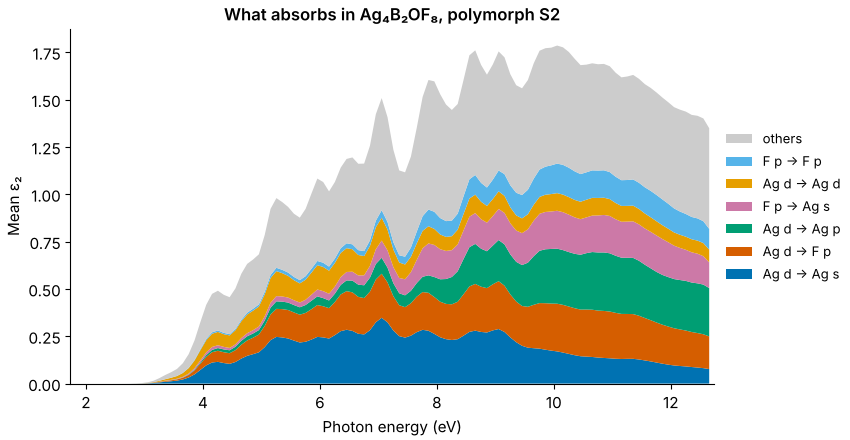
The mean ε₂, moved up by 1.21 eV to HSE06's gap, smoothed by 0.1 eV and split by the shells on which its transitions start and end. The shares are those at the coarser mesh's points, by the states' weights in the atoms' spheres.

#### Energy loss and films

A fast electron loses energy in proportion to −Im(1/ε), which peaks at a plasmon, where ε₁ passes through zero. A peak at which ε₁ stays far from zero comes from transitions between bands, and the main plasmon can lie above the range shown. Local fields, which are left out, move such peaks, and transitions above 30 eV count here only by their static part. The curve is highest near the end of its range, and isn't reliable there, since local fields can damp such a rise strongly and the calculated bands are running out.

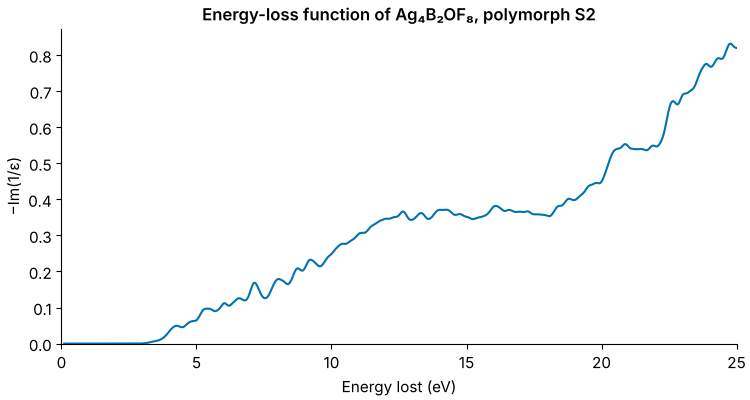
The loss function of the mean permittivity, as fast electrons would see it at small angles, moved up by 1.21 eV to HSE06's gap, smoothed by 0.1 eV.

A free-standing film of thickness d passes the share |(1 − r²) e^(iδ) / (1 − r² e^(2iδ))|² of the light, with r = (√ε − 1)/(√ε + 1) and δ = 2π √ε d/λ. The table gives it in %, for the mean permittivity.

| Wavelength (nm) | 50 nm | 200 nm | 1000 nm |
| --- | --- | --- | --- |
| 193 | 31.5 | 1.2 | 0.0 |
| 248 | 57.1 | 17.5 | 0.0 |
| 355 | 72.7 | 86.2 | 46.6 |
| 405 | 77.6 | 81.1 | 76.0 |
| 486 | 82.2 | 81.1 | 93.4 |
| 589 | 86.4 | 96.8 | 79.8 |
| 656 | 88.5 | 100.0 | 99.9 |
| 1064 | 95.0 | 81.8 | 99.6 |
| 1550 | 97.5 | 81.3 | 98.4 |
| 2500 | 99.0 | 88.6 | 86.8 |

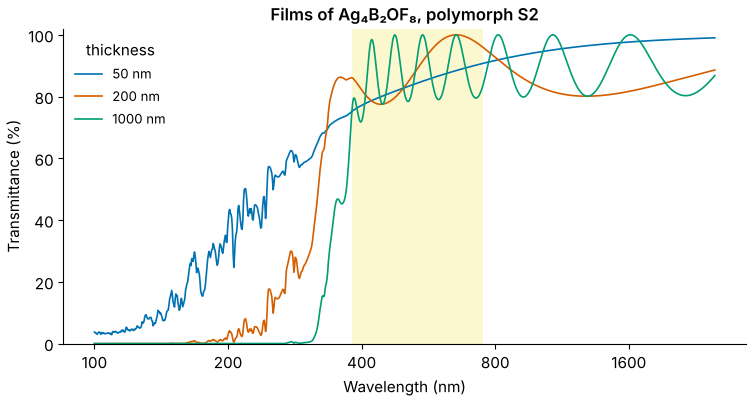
The transmittance of free-standing films of fine grains, with their interference fringes, moved up by 1.21 eV to HSE06's gap. Yellow marks the visible range.

#### Refractive index

Under the gap the principal indices are the roots of the tensor's eigenvalues, and the birefringence is the greatest less the least. The lattice's part, which lowers the index in the infrared, is left out.

| Wavelength (nm) | Least | Middle | Greatest | Mean | Birefringence |
| --- | --- | --- | --- | --- | --- |
| 486 | 1.626 | 1.661 | 1.692 | 1.660 | 0.066 |
| 589 | 1.610 | 1.644 | 1.669 | 1.641 | 0.059 |
| 656 | 1.605 | 1.637 | 1.661 | 1.634 | 0.056 |
| 1064 | 1.591 | 1.621 | 1.642 | 1.618 | 0.051 |
| 1550 | 1.587 | 1.617 | 1.636 | 1.613 | 0.049 |
| 2500 | 1.585 | 1.614 | 1.633 | 1.611 | 0.049 |
| 5000 | 1.584 | 1.613 | 1.632 | 1.610 | 0.048 |

The Abbe number is (n₅₈₉ − 1)/(n₄₈₆ − n₆₅₆) = 0.6410/0.02573 = 25. Infrared phonons and excitons, which are missing, would both lower it.

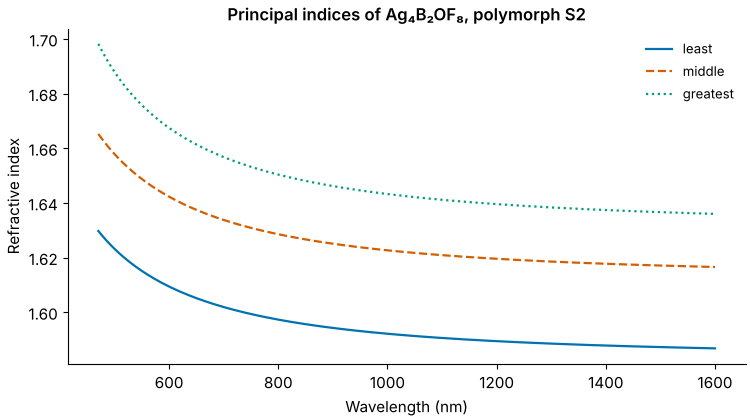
The three principal refractive indices where the crystal doesn't absorb by direct transitions, moved up by 1.21 eV to HSE06's gap. The lattice's part is left out.

Up to 2.05 eV the mean permittivity fits Sellmeier's form n² = 1.9318 + 0.6584 λ²/(λ² − 0.04703), with λ in µm, and misses by 2.1e-05 as a root mean square. From it come the group index, n − λ dn/dλ, and the dispersion of the group velocity, λ³/(2πc²) d²n/dλ². The lattice's part, which turns the dispersion negative in the infrared, is left out.

| Wavelength (nm) | Index | Group index | Dispersion (fs²/mm) |
| --- | --- | --- | --- |
| 656 | 1.634 | 1.690 | 223 |
| 1064 | 1.618 | 1.637 | 110 |
| 1550 | 1.613 | 1.622 | 70 |
| 2500 | 1.611 | 1.614 | 42 |

#### Excitons

The gap is indirect, so this is the exciton between the two band edges, and not the one that light makes directly. The band structure's run gave the edges' curvatures along x, y and z, as inverse masses in units of the free electron's: 0.945, 0.304, 0.010 for holes and 1.501, 1.785, 1.123 for electrons. Their means are 0.420 and 1.470, so the reduced mass is μ = 1/(0.420 + 1.470) = 0.529. With the electronic permittivity ε = 2.59, the hydrogen model binds an exciton by 13.606 eV × μ/ε² = 1073 meV, at a radius of 0.529 Å × ε/μ = 2.6 Å. That radius is under 8 Å, the least at which the model is trusted here, so the number only says that the exciton is tightly bound.

#### As a solar absorber

A film of thickness d with a mirror behind it absorbs the share 1 − exp(−2αd) of each energy in the standard spectrum AM1.5G (ASTM G173, 1000 W/m²), which gives its short-circuit current J. Its dark current is taken as the emission of a perfect absorber with its gap of 2.7346 eV, without spin–orbit coupling, at 300 K: J₀ = 2πq (kT)³ (x² + 2x + 2) exp(−x)/(h³c²) = 3.59e-40 mA/cm², with q the electron's charge and x the gap over kT. So a weak edge lowers the current, and isn't allowed to raise the open-circuit voltage, V = kT ln(J/J₀ + 1)/q. The efficiency is the greatest power on the diode's curve, J × V × the fill factor, over the sunlight's. All the sunlight above the gap would give 3.7 mA/cm² and 8.2%, which is Shockley and Queisser's limit. Defects, reflection and transport are left out.

| Thickness (nm) | J (mA/cm²) | Share of the light above the gap (%) | V (V) | Fill factor | Efficiency (%) |
| --- | --- | --- | --- | --- | --- |
| 50 | 0.09 | 2 | 2.284 | 0.939 | 0.2 |
| 100 | 0.16 | 4 | 2.301 | 0.939 | 0.3 |
| 200 | 0.29 | 8 | 2.316 | 0.939 | 0.6 |
| 500 | 0.56 | 15 | 2.333 | 0.940 | 1.2 |
| 1000 | 0.84 | 23 | 2.343 | 0.940 | 1.8 |
| 2000 | 1.13 | 31 | 2.351 | 0.940 | 2.5 |
| 5000 | 1.50 | 41 | 2.358 | 0.940 | 3.3 |

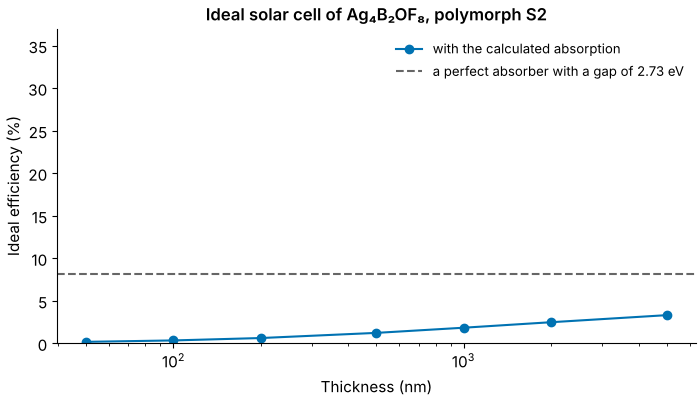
An ideal solar cell's efficiency against the film's thickness, with two passes of the light and a perfect absorber's dark current.

#### Error bars

Each value was found again from the coarser mesh's spectrum, and with the gap raised by its own error bar. Its error bar is the root of the sum of the two changes' squares. That covers the sampling of the Brillouin zone alone, and not along a₃, where both meshes have the same count. The last column has each value with r²SCAN+rVV10's own gap, and so shows how much it hangs on the functional. Neither covers excitons, local fields or the lattice's motion.

|  | Finer mesh | Coarser mesh | Gap raised by its error bar | ± | With no shift |
| --- | --- | --- | --- | --- | --- |
| Mean electronic permittivity after the shift | 2.590 | 2.582 | 2.590 | 0.008 | 2.817 |
| Least principal permittivity | 2.507 | 2.499 | 2.507 | 0.008 | 2.709 |
| Greatest principal permittivity | 2.662 | 2.656 | 2.662 | 0.006 | 2.914 |
| Mean index at 589 nm | 1.6410 | 1.6384 | 1.6409 | 0.0026 | – |
| Birefringence at 589 nm without local fields | 0.0585 | 0.0594 | 0.0585 | 0.0008 | – |
| Abbe number | 24.9 | 25.0 | 24.9 | 0.0 | – |
| Energy at which absorption first reaches 1 per µm (eV) | 3.665 | 3.592 | 3.666 | 0.072 | 2.528 |
| Absorption 0.5 eV above the least direct gap (1/µm) | 0.20 | 0.22 | 0.20 | 0.02 | 0.12 |
| Absorption 1 eV above the least direct gap (1/µm) | 1.51 | 1.99 | 1.51 | 0.49 | 1.00 |
| Ideal solar efficiency of a 500 nm film (%) | 1.24 | 1.37 | 1.23 | 0.14 | 9.01 |
| Ideal solar efficiency of a 2 µm film (%) | 2.49 | 2.93 | 2.48 | 0.44 | 14.63 |
| Solar limit of a perfect absorber with the same gap (%) | 8.21 | 8.21 | 8.19 | 0.02 | 31.78 |
| Reflectance at 589 nm (%) | 5.89 | 5.86 | 5.89 | 0.04 | 7.55 |

The error bar of HSE06's gaps is the 0.0013 eV between its two meshes, and covers the mesh alone.

#### Limits

The shift rests on HSE06. Another hybrid can give another gap, which the error bars don't cover.

The exciton's radius is too small for the hydrogen model, so its binding is only a rough size.

Local fields differ between the axes, so they can change the birefringence by far more than its error bar here. A self-consistent response to a field includes them, and this spectrum doesn't.



## Carrier masses of Ag4B2OF8 (S2)

The bands are VASP's, in r²SCAN, with a Hubbard U where the polymorph has one.

The values are those of state S2, which stands for the polymorph.

### The bands

The cell, in Å, is the one relaxed in r²SCAN+rVV10, with 60 atoms. Tensors below are in its Cartesian frame, directions in square brackets are the nearest short multiples of its vectors, within 8°, and k-points are fractions of its reciprocal vectors.

```
    0.0000    -7.3183     0.0000
   -8.7865     0.0000     0.0722
    4.4085     0.0000   -11.7725
```

The density was found in r²SCAN without spin–orbit coupling, in VASP, with plane waves to 500 eV on a 4×3×3 mesh. rVV10, which serves the forces, is left out.

VASP printed these iterations, with the energy, its change and the residuals:

```
       N       E                     dE             d eps       ncg     rms          rms(c)
DAV:   1    -0.612073887860E+03   -0.61207E+03   -0.13586E+01 13432   0.148E+01    0.334E+00
DAV:   2    -0.611934657649E+03    0.13923E+00   -0.76244E-01 15672   0.476E+00    0.181E+00
DAV:   3    -0.611926577772E+03    0.80799E-02   -0.20052E-01 15040   0.166E+00    0.835E-01
DAV:   4    -0.611926170927E+03    0.40685E-03   -0.23623E-02 15216   0.757E-01    0.327E-01
DAV:   5    -0.611924741267E+03    0.14297E-02   -0.38071E-03 15032   0.248E-01    0.592E-02
DAV:   6    -0.611924969476E+03   -0.22821E-03   -0.48490E-04  9432   0.134E-01    0.331E-02
DAV:   7    -0.611924965758E+03    0.37182E-05   -0.82572E-05  6696   0.748E-02
   1 F= -.61192497E+03 E0= -.61192497E+03  d E =-.131076E-57
```

Transport needs the bands' slopes within a few kT of each edge, which a uniform mesh smooths over where a valley is narrow. So the levels were found on a 6×6×4 mesh, and its spacing was then halved, up to three times, wherever a band bends sharply near an edge. That gave 109 distinct k-points, 56 of them on the uniform mesh. 20 valence and 3 conduction bands come within 1.2 eV of the edges, and BoltzTraP2 fitted each by a Fourier series that reaches 91 Å in real space. The density, the levels and the fit took 8595 s on 16 CPUs (AMD EPYC).

These are the levels in eV that VASP returned at those k-points, beginning with the nearest to either edge. V1 is the highest valence level and C1 the lowest conduction level.

| k | V3 | V2 | V1 | C1 | C2 | C3 |
| --- | --- | --- | --- | --- | --- | --- |
| (0, 0, 0.5) | 2.1295 | 2.3375 | 2.3442 | 4.0854 | 4.5730 | 5.7753 |
| (0, 0, 0) | 2.1248 | 2.3376 | 2.3432 | 3.9148 | 4.9654 | 5.7525 |
| (0, 0, 0.375) | 2.1289 | 2.3376 | 2.3441 | 4.0505 | 4.6325 | 5.7714 |
| (0, 0, 0.25) | 2.1271 | 2.3376 | 2.3438 | 3.9848 | 4.7654 | 5.7630 |
| (0, 0, 0.125) | 2.1254 | 2.3375 | 2.3434 | 3.9334 | 4.9022 | 5.7555 |
| (0.083, 0, 0.5) | 2.1243 | 2.3236 | 2.3383 | 4.1183 | 4.6008 | 5.8026 |
| (0.083, 0, 0.375) | 2.1236 | 2.3235 | 2.3382 | 4.0837 | 4.6593 | 5.7986 |
| (0.083, 0, 0.25) | 2.1219 | 2.3234 | 2.3378 | 4.0187 | 4.7899 | 5.7901 |
| (0.083, 0, 0.125) | 2.1200 | 2.3234 | 2.3373 | 3.9678 | 4.9235 | 5.7825 |
| (0.083, 0, 0) | 2.1193 | 2.3234 | 2.3372 | 3.9494 | 4.9847 | 5.7796 |
| (0, 0.083, 0.5) | 2.1302 | 2.3293 | 2.3326 | 4.1010 | 4.5956 | 5.6501 |
| (0, 0.083, −0.375) | 2.1291 | 2.3293 | 2.3326 | 4.0544 | 4.6765 | 5.6593 |
| (0, 0.083, 0.375) | 2.1301 | 2.3292 | 2.3324 | 4.0815 | 4.6293 | 5.6391 |
| (0, 0.083, −0.25) | 2.1271 | 2.3291 | 2.3324 | 3.9899 | 4.8147 | 5.6602 |
| (0, 0.083, 0.25) | 2.1289 | 2.3291 | 2.3323 | 4.0189 | 4.7513 | 5.6323 |
| (0, 0.083, 0.125) | 2.1270 | 2.3290 | 2.3322 | 3.9625 | 4.8924 | 5.6331 |
| (0, 0.083, −0.125) | 2.1258 | 2.3289 | 2.3322 | 3.9457 | 4.9416 | 5.6521 |
| (0, 0.083, 0) | 2.1258 | 2.3288 | 2.3321 | 3.9358 | 4.9783 | 5.6408 |
| (0.083, 0.083, 0.5) | 2.1248 | 2.3167 | 2.3261 | 4.1335 | 4.6231 | 5.6730 |
| (0.083, 0.083, −0.375) | 2.1237 | 2.3166 | 2.3261 | 4.0875 | 4.7026 | 5.6825 |
| (0.083, 0.083, 0.375) | 2.1248 | 2.3168 | 2.3259 | 4.1142 | 4.6565 | 5.6620 |
| (0.083, 0.083, −0.25) | 2.1218 | 2.3166 | 2.3257 | 4.0238 | 4.8381 | 5.6838 |
| (0.083, 0.083, 0.25) | 2.1234 | 2.3167 | 2.3255 | 4.0521 | 4.7764 | 5.6554 |
| (0.083, 0.083, −0.125) | 2.1204 | 2.3165 | 2.3253 | 3.9799 | 4.9620 | 5.6758 |
| (0.083, 0.083, 0.125) | 2.1214 | 2.3166 | 2.3251 | 3.9965 | 4.9144 | 5.6564 |
| (0.083, 0.083, 0) | 2.1202 | 2.3165 | 2.3250 | 3.9701 | 4.9977 | 5.6644 |
| (0.167, 0, 0.5) | 2.1123 | 2.2842 | 2.3209 | 4.2140 | 4.6808 | 5.8816 |
| (0.167, 0, 0.25) | 2.1098 | 2.2838 | 2.3201 | 4.1178 | 4.8588 | 5.8685 |
| (0.167, 0, 0.125) | 2.1080 | 2.2836 | 2.3194 | 4.0686 | 4.9817 | 5.8608 |
| (0.167, 0, 0) | 2.1072 | 2.2835 | 2.3192 | 4.0507 | 5.0367 | 5.8579 |
| (0, 0.167, −0.25) | 2.1293 | 2.2926 | 2.3117 | 4.0347 | 4.8964 | 5.4634 |
| (0, 0.167, 0.375) | 2.1331 | 2.2924 | 2.3117 | 4.1448 | 4.6685 | 5.4308 |
| (0, 0.167, 0) | 2.1292 | 2.2920 | 2.3116 | 3.9979 | 5.0167 | 5.4404 |
| (0, 0.167, 0.25) | 2.1324 | 2.2921 | 2.3116 | 4.0896 | 4.7737 | 5.4243 |
| (0, 0.167, 0.5) | 2.1325 | 2.2927 | 2.3116 | 4.1475 | 4.6619 | 5.4446 |
| (0, 0.167, 0.125) | 2.1307 | 2.2919 | 2.3116 | 4.0313 | 4.9133 | 5.4281 |
| (0, 0.167, −0.375) | 2.1310 | 2.2928 | 2.3116 | 4.0943 | 4.7583 | 5.4586 |
| (0, 0.167, −0.125) | 2.1287 | 2.2923 | 2.3116 | 3.9990 | 5.0083 | 5.4553 |
| (0.167, 0.083, −0.125) | 2.1083 | 2.2780 | 2.3083 | 4.0803 | 5.0172 | 5.7440 |
| (0.167, 0.083, 0) | 2.1079 | 2.2780 | 2.3080 | 4.0705 | 5.0498 | 5.7325 |
| (0.083, 0.167, 0.375) | 2.1272 | 2.2877 | 2.2998 | 4.1765 | 4.6955 | 5.4526 |
| (0.083, 0.167, −0.375) | 2.1254 | 2.2880 | 2.2998 | 4.1269 | 4.7833 | 5.4805 |
| (0.083, 0.167, 0.125) | 2.1248 | 2.2870 | 2.2997 | 4.0643 | 4.9358 | 5.4502 |
| (0.083, 0.167, 0.25) | 2.1264 | 2.2873 | 2.2997 | 4.1219 | 4.7991 | 5.4463 |
| (0.083, 0.167, 0) | 2.1233 | 2.2871 | 2.2996 | 4.0313 | 5.0362 | 5.4628 |
| (0.083, 0.167, −0.25) | 2.1238 | 2.2877 | 2.2996 | 4.0679 | 4.9185 | 5.4855 |
| (0.083, 0.167, −0.125) | 2.1229 | 2.2874 | 2.2995 | 4.0325 | 5.0277 | 5.4776 |
| (0.25, 0, 0.125) | 2.0994 | 2.2245 | 2.2908 | 4.2282 | 5.0573 | 5.9800 |
| (0.25, 0, 0) | 2.0986 | 2.2244 | 2.2904 | 4.2112 | 5.0997 | 5.9666 |
| (0, 0.25, 0.125) | 2.1372 | 2.2319 | 2.2828 | 4.1364 | 4.9641 | 5.2074 |
| (0, 0.25, 0.25) | 2.1384 | 2.2320 | 2.2827 | 4.1933 | 4.8321 | 5.2025 |
| (0, 0.25, 0) | 2.1358 | 2.2322 | 2.2826 | 4.0982 | 5.0780 | 5.2241 |
| (0, 0.25, −0.375) | 2.1359 | 2.2331 | 2.2825 | 4.1702 | 4.8729 | 5.2476 |
| (0, 0.25, −0.25) | 2.1348 | 2.2330 | 2.2825 | 4.1178 | 5.0058 | 5.2541 |
| (0, 0.25, −0.125) | 2.1347 | 2.2325 | 2.2825 | 4.0914 | 5.0974 | 5.2438 |
| (0.25, 0.083, −0.125) | 2.0995 | 2.2207 | 2.2813 | 4.2392 | 5.0871 | 5.8481 |
| (0.25, 0.083, 0) | 2.0988 | 2.2206 | 2.2808 | 4.2298 | 5.1130 | 5.8370 |
| (0.167, 0.167, 0.5) | 2.1141 | 2.2625 | 2.2775 | 4.2728 | 4.7655 | 5.5297 |
| (0.167, 0.167, −0.25) | 2.1113 | 2.2621 | 2.2770 | 4.1652 | 4.9800 | 5.5498 |
| (0.167, 0.167, 0.25) | 2.1129 | 2.2622 | 2.2766 | 4.2165 | 4.8712 | 5.5104 |
| (0.167, 0.167, 0) | 2.1100 | 2.2618 | 2.2760 | 4.1291 | 5.0886 | 5.5278 |
| (0.083, 0.25, 0) | 2.1288 | 2.2302 | 2.2722 | 4.1302 | 5.0977 | 5.2466 |
| (0.083, 0.25, 0.125) | 2.1302 | 2.2300 | 2.2722 | 4.1679 | 4.9869 | 5.2299 |
| (0.083, 0.25, 0.25) | 2.1313 | 2.2303 | 2.2722 | 4.2241 | 4.8574 | 5.2249 |
| (0.083, 0.25, −0.375) | 2.1295 | 2.2313 | 2.2720 | 4.2017 | 4.8965 | 5.2698 |
| (0.083, 0.25, −0.25) | 2.1283 | 2.2311 | 2.2720 | 4.1498 | 5.0265 | 5.2764 |
| (0.083, 0.25, −0.125) | 2.1280 | 2.2306 | 2.2720 | 4.1235 | 5.1161 | 5.2662 |
| (0.333, 0, 0.5) | 2.1078 | 2.1567 | 2.2562 | 4.5585 | 4.9348 | 5.9813 |
| (0.333, 0, 0.25) | 2.1055 | 2.1558 | 2.2546 | 4.4765 | 5.0450 | 5.9837 |
| (0.333, 0, 0) | 2.1030 | 2.1548 | 2.2528 | 4.4183 | 5.1277 | 6.0728 |
| (0, 0.333, 0) | 2.1465 | 2.1550 | 2.2492 | 4.2322 | 4.9967 | 5.1729 |
| (0, 0.333, 0.25) | 2.1481 | 2.1544 | 2.2491 | 4.3246 | 4.9116 | 4.9968 |
| (0, 0.333, 0.5) | 2.1467 | 2.1556 | 2.2487 | 4.3318 | 4.8980 | 5.0262 |
| (0, 0.333, −0.25) | 2.1450 | 2.1562 | 2.2487 | 4.2363 | 5.0356 | 5.1514 |
| (0.333, 0.167, 0.5) | 2.1055 | 2.1496 | 2.2261 | 4.6101 | 5.0052 | 5.7574 |
| (0.333, 0.167, −0.25) | 2.1033 | 2.1485 | 2.2247 | 4.5188 | 5.1288 | 5.7789 |
| (0.333, 0.167, 0.25) | 2.1025 | 2.1488 | 2.2243 | 4.5599 | 5.0763 | 5.7416 |
| (0.333, 0.167, 0) | 2.1004 | 2.1478 | 2.2228 | 4.4855 | 5.1811 | 5.7612 |
| (0.167, 0.333, 0.25) | 2.1097 | 2.1681 | 2.2165 | 4.4397 | 5.0073 | 5.0884 |
| (0.167, 0.333, 0.5) | 2.1107 | 2.1685 | 2.2165 | 4.4481 | 4.9918 | 5.1171 |
| (0.167, 0.333, −0.25) | 2.1099 | 2.1677 | 2.2165 | 4.3566 | 5.1264 | 5.2233 |
| (0.167, 0.333, 0) | 2.1089 | 2.1672 | 2.2164 | 4.3516 | 5.0898 | 5.2446 |
| (0, 0.5, 0) | 1.9774 | 2.1806 | 2.1919 | 4.5574 | 4.6049 | 5.3945 |
| (0, 0.5, 0.25) | 1.9775 | 2.1802 | 2.1910 | 4.5600 | 4.6548 | 5.2238 |
| (0, 0.5, 0.5) | 1.9768 | 2.1800 | 2.1901 | 4.6260 | 4.6282 | 5.2613 |
| (0.167, 0.5, 0.25) | 1.9868 | 2.1617 | 2.1749 | 4.6663 | 4.7572 | 5.3087 |
| (0.167, 0.5, 0.5) | 1.9860 | 2.1619 | 2.1748 | 4.7295 | 4.7328 | 5.3421 |
| (0.167, 0.5, 0) | 1.9867 | 2.1614 | 2.1747 | 4.6632 | 4.7095 | 5.4658 |
| (0.5, 0, 0.5) | 2.0037 | 2.1718 | 2.1718 | 4.9521 | 4.9521 | 5.9005 |
| (0.5, 0, 0.25) | 2.0030 | 2.1693 | 2.1693 | 4.9153 | 4.9153 | 6.0267 |
| (0.5, 0, 0) | 2.0022 | 2.1669 | 2.1669 | 4.8828 | 4.8828 | 6.1921 |
| (0.5, 0.167, 0.5) | 2.0089 | 2.1570 | 2.1570 | 5.0008 | 5.0008 | 5.9668 |
| (0.333, 0.333, 0.5) | 2.0924 | 2.1315 | 2.1569 | 4.7648 | 5.1988 | 5.3642 |
| (0.333, 0.333, 0.25) | 2.0892 | 2.1302 | 2.1554 | 4.7543 | 5.2185 | 5.3339 |
| (0.333, 0.333, −0.25) | 2.0910 | 2.1307 | 2.1553 | 4.6857 | 5.3116 | 5.3904 |
| (0.5, 0.167, −0.25) | 2.0075 | 2.1548 | 2.1548 | 4.9578 | 4.9578 | 6.0542 |
| (0.5, 0.167, 0.25) | 2.0086 | 2.1540 | 2.1540 | 4.9791 | 4.9791 | 6.0164 |
| (0.333, 0.333, 0) | 2.0878 | 2.1294 | 2.1538 | 4.6790 | 5.3246 | 5.3599 |
| (0.5, 0.167, 0) | 2.0072 | 2.1518 | 2.1518 | 4.9391 | 4.9391 | 6.0523 |
| (0.333, 0.5, 0.5) | 2.0214 | 2.1175 | 2.1351 | 5.0145 | 5.0208 | 5.4953 |
| (0.333, 0.5, 0.25) | 2.0209 | 2.1160 | 2.1335 | 4.9601 | 5.0393 | 5.4803 |
| (0.333, 0.5, 0) | 2.0200 | 2.1143 | 2.1316 | 4.9558 | 4.9987 | 5.5702 |
| (0.5, 0.333, 0.5) | 2.0288 | 2.1186 | 2.1186 | 5.1450 | 5.1450 | 5.6893 |
| (0.5, 0.333, −0.25) | 2.0269 | 2.1166 | 2.1166 | 5.1063 | 5.1063 | 5.7033 |
| (0.5, 0.333, 0.25) | 2.0279 | 2.1156 | 2.1156 | 5.1415 | 5.1415 | 5.6746 |
| (0.5, 0.333, 0) | 2.0261 | 2.1135 | 2.1135 | 5.1031 | 5.1031 | 5.6879 |
| (0.5, 0.5, 0.5) | 2.0586 | 2.0800 | 2.0800 | 5.3602 | 5.3602 | 5.3985 |
| (0.5, 0.5, 0.25) | 2.0565 | 2.0779 | 2.0779 | 5.3442 | 5.3442 | 5.3966 |
| (0.5, 0.5, 0) | 2.0543 | 2.0758 | 2.0758 | 5.3416 | 5.3416 | 5.3795 |

BoltzTraP2 returned 2.3442 eV for the valence band's top and 3.9148 eV for the conduction band's bottom. Their difference is a gap of 1.571 eV, against 1.528 eV in the run that relaxed the cell, which had rVV10 and other settings. A semilocal gap is too narrow, and a hybrid functional widens it by mixing in exact exchange. In separate runs in our DFT code, the dielectric-dependent hybrid of r²SCAN made this state's gap 2.977 eV wider than r²SCAN did, so for transport the two sides were moved that much further apart. That matters only for carriers that heat excites across it, and leaves the masses as they are.

A series can swing between its points, so 32 further k-points beside the edges were calculated and kept out of the fit:

| k | V1 calculated | V1 fitted | C1 calculated | C1 fitted |
| --- | --- | --- | --- | --- |
| (−0.005, 0.007, 0.018) | 2.3432 | 2.3431 | 3.9156 | 3.9156 |
| (0.026, −0.019, 0.013) | 2.3420 | 2.3419 | 3.9193 | 3.9195 |
| (0.016, 0.047, −0.048) | 2.3391 | 2.3388 | 3.9237 | 3.9240 |
| (0.068, −0.038, −0.088) | 2.3367 | 2.3364 | 3.9543 | 3.9545 |
| (−0.005, 0.007, 0.268) | 2.3437 | 2.3437 | 3.9955 | 3.9955 |
| (0.026, −0.019, 0.263) | 2.3426 | 2.3426 | 3.9925 | 3.9923 |
| (0.016, 0.047, 0.202) | 2.3394 | 2.3392 | 3.9770 | 3.9772 |
| (0.068, −0.038, 0.162) | 2.3369 | 2.3367 | 3.9680 | 3.9681 |
| (−0.005, 0.007, −0.482) | 2.3441 | 2.3441 | 4.0846 | 4.0846 |
| (0.026, −0.019, −0.487) | 2.3430 | 2.3429 | 4.0895 | 4.0892 |
| (0.016, 0.047, 0.452) | 2.3399 | 2.3396 | 4.0898 | 4.0895 |
| (0.068, −0.038, 0.412) | 2.3377 | 2.3376 | 4.0873 | 4.0867 |
| (−0.005, 0.174, 0.018) | 2.3094 | 2.3094 | 4.0080 | 4.0083 |
| (0.026, 0.148, 0.013) | 2.3158 | 2.3156 | 3.9855 | 3.9848 |
| (0.016, 0.214, −0.048) | 2.2956 | 2.2954 | 4.0460 | 4.0482 |
| (0.068, 0.129, −0.088) | 2.3140 | 2.3146 | 3.9873 | 3.9870 |
| (−0.005, 0.174, −0.232) | 2.3094 | 2.3095 | 4.0337 | 4.0339 |
| (0.026, 0.148, −0.237) | 2.3158 | 2.3157 | 4.0192 | 4.0186 |
| (0.016, 0.214, −0.298) | 2.2955 | 2.2954 | 4.0976 | 4.0994 |
| (0.068, 0.129, −0.338) | 2.3143 | 2.3152 | 4.0747 | 4.0745 |
| (0.162, 0.007, 0.018) | 2.3205 | 2.3205 | 4.0437 | 4.0434 |
| (0.193, −0.019, 0.013) | 2.3107 | 2.3105 | 4.0962 | 4.0979 |
| (0.183, 0.047, −0.048) | 2.3110 | 2.3112 | 4.0847 | 4.0855 |
| (0.235, −0.038, −0.088) | 2.2945 | 2.2940 | 4.1930 | 4.1944 |
| (0.162, 0.007, 0.268) | 2.3215 | 2.3214 | 4.1205 | 4.1207 |
| (0.193, −0.019, 0.263) | 2.3118 | 2.3120 | 4.1655 | 4.1640 |
| (0.183, 0.047, 0.202) | 2.3115 | 2.3104 | 4.1351 | 4.1347 |
| (0.235, −0.038, 0.162) | 2.2950 | 2.2948 | 4.2060 | 4.2068 |
| (0.162, 0.007, −0.482) | 2.3221 | 2.3220 | 4.2060 | 4.2064 |
| (0.193, −0.019, −0.487) | 2.3125 | 2.3131 | 4.2567 | 4.2532 |
| (0.183, 0.047, 0.452) | 2.3126 | 2.3120 | 4.2421 | 4.2404 |
| (0.235, −0.038, 0.412) | 2.2964 | 2.2984 | 4.3159 | 4.3060 |

Over all the bands, weighted by how near each level is to its edge, the root mean square miss is 1.0 meV. The series doesn't overshoot the calculated edges.

### Valleys and band edges

A valley is a minimum of a band's distance from the gap. Minima with a barrier of under 15 meV between them count as one valley, which is placed at a point of symmetry if it holds one, and its depth is that of its lowest point. These lie within 0.3 eV of their edge. Copies are those that symmetry makes, less any that are joined in that way, and more copies or bands hold more carriers at the same energy.

| Carriers | k | Depth (eV) | Copies | Bands |
| --- | --- | --- | --- | --- |
| holes | (0, 0, 0.5) | 0.000 | 1 | 1 |
| holes | (0, 0, 0) | 0.007 | 1 | 1 |
| holes | (0, 0.5, 0) | 0.164 | 1 | 1 |
| holes | (0.5, 0.5, 0.5) | 0.286 | 1 | 1 |
| electrons | (0, 0, 0) | 0.000 | 1 | 1 |

The highest valence band is 0.27 eV wide among the calculated points, and the lowest conduction band 1.45 eV.

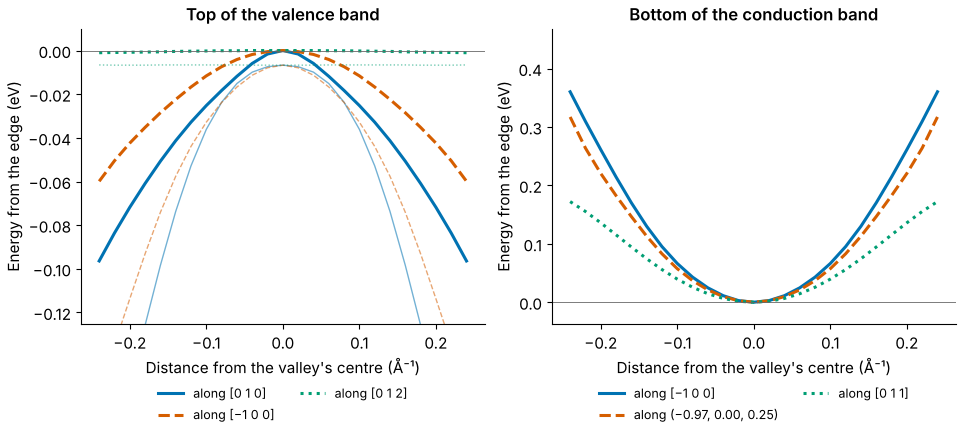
The interpolated bands of Ag4B2OF8 (S2) near each edge, in r²SCAN, along the three principal axes of that side's conductivity. Thick lines are the band at the edge, and thin ones any of the next three that come into view. The two panels have their own scales.

The band at the holes' edge, in eV from that edge, through k = (0, 0, 0.5):

| Distance (Å⁻¹) | Along [0 1 0] | Along [−1 0 0] | Along [0 1 2] |
| --- | --- | --- | --- |
| −0.24 | −0.0964 | −0.0599 | −0.0010 |
| −0.22 | −0.0836 | −0.0505 | −0.0009 |
| −0.20 | −0.0718 | −0.0424 | −0.0008 |
| −0.18 | −0.0609 | −0.0352 | −0.0007 |
| −0.16 | −0.0507 | −0.0285 | −0.0006 |
| −0.14 | −0.0413 | −0.0224 | −0.0004 |
| −0.12 | −0.0328 | −0.0167 | −0.0003 |
| −0.10 | −0.0252 | −0.0116 | −0.0002 |
| −0.08 | −0.0183 | −0.0074 | −0.0001 |
| −0.06 | −0.0118 | −0.0041 | −0.0001 |
| −0.04 | −0.0059 | −0.0018 | 0.0000 |
| −0.02 | −0.0016 | −0.0005 | 0.0000 |
| 0.00 | 0.0000 | 0.0000 | 0.0000 |
| 0.02 | −0.0016 | −0.0005 | 0.0000 |
| 0.04 | −0.0059 | −0.0018 | 0.0000 |
| 0.06 | −0.0118 | −0.0041 | −0.0001 |
| 0.08 | −0.0183 | −0.0074 | −0.0001 |
| 0.10 | −0.0252 | −0.0116 | −0.0002 |
| 0.12 | −0.0328 | −0.0167 | −0.0003 |
| 0.14 | −0.0413 | −0.0224 | −0.0004 |
| 0.16 | −0.0507 | −0.0285 | −0.0006 |
| 0.18 | −0.0609 | −0.0352 | −0.0007 |
| 0.20 | −0.0718 | −0.0424 | −0.0008 |
| 0.22 | −0.0836 | −0.0505 | −0.0009 |
| 0.24 | −0.0964 | −0.0599 | −0.0010 |

Its rise is its mean move away from the gap at ±0.04 Å⁻¹, and a parabola has m/mₑ = 3.81 eV Å² × k² over that rise. These masses are the fitted series' at this one point, and the next section's average over all the warm carriers.

| Along | Rise (meV) | Mass (mₑ) |
| --- | --- | --- |
| [0 1 0] | 5.90 | 1.0 |
| [−1 0 0] | 1.80 | 3.4 |
| [0 1 2] | 0.00 | flat |

The band at the electrons' edge, in eV from that edge, through k = (0, 0, 0):

| Distance (Å⁻¹) | Along [−1 0 0] | Along (−0.97, 0.00, 0.25) | Along [0 1 1] |
| --- | --- | --- | --- |
| −0.24 | 0.3602 | 0.3171 | 0.1722 |
| −0.22 | 0.3095 | 0.2638 | 0.1553 |
| −0.20 | 0.2612 | 0.2204 | 0.1359 |
| −0.18 | 0.2144 | 0.1824 | 0.1153 |
| −0.16 | 0.1702 | 0.1466 | 0.0945 |
| −0.14 | 0.1300 | 0.1130 | 0.0744 |
| −0.12 | 0.0952 | 0.0829 | 0.0559 |
| −0.10 | 0.0663 | 0.0574 | 0.0395 |
| −0.08 | 0.0429 | 0.0369 | 0.0256 |
| −0.06 | 0.0246 | 0.0211 | 0.0145 |
| −0.04 | 0.0112 | 0.0096 | 0.0065 |
| −0.02 | 0.0028 | 0.0025 | 0.0016 |
| 0.00 | 0.0000 | 0.0000 | 0.0000 |
| 0.02 | 0.0028 | 0.0025 | 0.0016 |
| 0.04 | 0.0112 | 0.0096 | 0.0065 |
| 0.06 | 0.0246 | 0.0211 | 0.0145 |
| 0.08 | 0.0429 | 0.0369 | 0.0256 |
| 0.10 | 0.0663 | 0.0574 | 0.0395 |
| 0.12 | 0.0952 | 0.0829 | 0.0559 |
| 0.14 | 0.1300 | 0.1130 | 0.0744 |
| 0.16 | 0.1702 | 0.1466 | 0.0945 |
| 0.18 | 0.2144 | 0.1824 | 0.1153 |
| 0.20 | 0.2612 | 0.2204 | 0.1359 |
| 0.22 | 0.3095 | 0.2638 | 0.1553 |
| 0.24 | 0.3602 | 0.3171 | 0.1722 |

Its rises and masses are found in the same way.

| Along | Rise (meV) | Mass (mₑ) |
| --- | --- | --- |
| [−1 0 0] | 11.20 | 0.54 |
| (−0.97, 0.00, 0.25) | 9.60 | 0.63 |
| [0 1 1] | 6.50 | 0.94 |

### Effective masses

The mass that counts for conduction averages over every valley and band that the carriers occupy. With one time τ between collisions, σ = ne²τ/m, so the calculated σ/τ and n give the tensor 1/m without any knowledge of τ.

For holes at 300 K, BoltzTraP2 returned these densities and conductivities, with σ/τ in 10¹⁶ S/(m s):

| Fermi level into the band (eV) | Holes per cm³ | xx | xy | xz | yy | yz | zz |
| --- | --- | --- | --- | --- | --- | --- | --- |
| −0.260 | 1.31×10¹⁶ | 0.0233 | 0.0000 | −0.0002 | 0.0152 | 0.0000 | 0.0000 |
| −0.240 | 2.85×10¹⁶ | 0.0506 | 0.0000 | −0.0004 | 0.0329 | 0.0000 | 0.0001 |
| −0.220 | 6.18×10¹⁶ | 0.1096 | 0.0000 | −0.0009 | 0.0712 | 0.0000 | 0.0001 |
| −0.200 | 1.34×10¹⁷ | 0.2375 | 0.0000 | −0.0020 | 0.1544 | 0.0000 | 0.0002 |
| −0.180 | 2.90×10¹⁷ | 0.5147 | 0.0000 | −0.0043 | 0.3345 | 0.0000 | 0.0005 |
| −0.160 | 6.28×10¹⁷ | 1.1151 | 0.0000 | −0.0093 | 0.7248 | 0.0000 | 0.0012 |
| −0.140 | 1.36×10¹⁸ | 2.4143 | 0.0000 | −0.0201 | 1.5694 | 0.0000 | 0.0025 |
| −0.120 | 2.94×10¹⁸ | 5.2202 | 0.0000 | −0.0434 | 3.3941 | 0.0000 | 0.0054 |
| −0.100 | 6.35×10¹⁸ | 11.2548 | 0.0000 | −0.0936 | 7.3213 | 0.0000 | 0.0117 |
| −0.080 | 1.36×10¹⁹ | 24.1176 | 0.0000 | −0.2005 | 15.7045 | 0.0000 | 0.0252 |
| −0.060 | 2.89×10¹⁹ | 51.0273 | 0.0000 | −0.4242 | 33.2979 | 0.0000 | 0.0538 |
| −0.040 | 6.00×10¹⁹ | 105.2650 | 0.0000 | −0.8747 | 68.9823 | 0.0000 | 0.1132 |

Between those rows, the 1.0×10¹⁷ holes per cm³ of a net doping of 10¹⁷ have this σ/τ, in the same unit:

```
    0.1774     0.0000    -0.0015
    0.0000     0.1153     0.0000
   -0.0015     0.0000     0.0002
```

Dividing by ne²/mₑ = 0.2818, also in that unit, gives 1/m in 1/mₑ:

```
    0.630     0.000    -0.005
    0.000     0.409     0.000
   -0.005     0.000     0.001
```

Its principal masses are 1.6 along [0 −1 0], 2.4 along [−1 0 0] and over 30 along [0 −1 −2]. The conductivity mass of grains side by side is their harmonic mean, 2.89 mₑ. The Fermi level lies 0.208 eV from the edge, inside the gap, where one parabolic band of free electrons would hold 8.18×10¹⁵ per cm³. The density-of-states mass is therefore (1.00×10¹⁷/8.18×10¹⁵)^(2/3) = 5.30 mₑ.

With four different tenths of the k-points left out of the fit, though never the two at the edges, the conductivity mass is 2.882, 2.889, 2.893 and 2.884. Its largest change, 0.0067 mₑ, is taken as the error from the sampling.

For electrons at 300 K, BoltzTraP2 returned these densities and conductivities, with σ/τ in 10¹⁶ S/(m s):

| Fermi level into the band (eV) | Electrons per cm³ | xx | xy | xz | yy | yz | zz |
| --- | --- | --- | --- | --- | --- | --- | --- |
| −0.180 | 1.44×10¹⁶ | 0.0587 | 0.0000 | −0.0051 | 0.0704 | 0.0000 | 0.0401 |
| −0.160 | 3.11×10¹⁶ | 0.1272 | 0.0000 | −0.0110 | 0.1525 | 0.0000 | 0.0869 |
| −0.140 | 6.74×10¹⁶ | 0.2756 | 0.0000 | −0.0239 | 0.3303 | 0.0000 | 0.1882 |
| −0.120 | 1.46×10¹⁷ | 0.5962 | 0.0000 | −0.0517 | 0.7147 | 0.0000 | 0.4072 |
| −0.100 | 3.15×10¹⁷ | 1.2875 | 0.0000 | −0.1115 | 1.5432 | 0.0000 | 0.8790 |
| −0.080 | 6.77×10¹⁷ | 2.7679 | 0.0000 | −0.2396 | 3.3176 | 0.0000 | 1.8888 |
| −0.060 | 1.44×10¹⁸ | 5.8964 | 0.0000 | −0.5099 | 7.0667 | 0.0000 | 4.0195 |
| −0.040 | 3.02×10¹⁸ | 12.3339 | 0.0000 | −1.0641 | 14.7789 | 0.0000 | 8.3896 |
| −0.020 | 6.11×10¹⁸ | 24.9452 | 0.0000 | −2.1421 | 29.8786 | 0.0000 | 16.8939 |
| 0.000 | 1.17×10¹⁹ | 47.7686 | 0.0000 | −4.0676 | 57.1819 | 0.0000 | 32.0871 |
| +0.020 | 2.08×10¹⁹ | 84.9393 | 0.0000 | −7.1341 | 101.6080 | 0.0000 | 56.2638 |
| +0.040 | 3.42×10¹⁹ | 139.0320 | 0.0000 | −11.4500 | 166.2640 | 0.0000 | 90.1435 |
| +0.060 | 5.18×10¹⁹ | 210.3900 | 0.0000 | −16.8925 | 251.8030 | 0.0000 | 132.3990 |
| +0.080 | 7.37×10¹⁹ | 297.7800 | 0.0000 | −23.1723 | 357.3280 | 0.0000 | 180.2240 |
| +0.100 | 9.96×10¹⁹ | 399.3750 | 0.0000 | −29.8883 | 481.4210 | 0.0000 | 230.0230 |

Between those rows, the 1.0×10¹⁷ electrons per cm³ of a net doping of 10¹⁷ have this σ/τ, in the same unit:

```
    0.4086     0.0000    -0.0354
    0.0000     0.4898     0.0000
   -0.0354     0.0000     0.2791
```

Dividing by ne²/mₑ = 0.2818, also in that unit, gives 1/m in 1/mₑ:

```
    1.450     0.000    -0.126
    0.000     1.738     0.000
   -0.126     0.000     0.990
```

Its principal masses are 0.58 along [−1 0 0], 0.67 along (0.97, 0.00, −0.25) and 1.0 along [0 −1 −1]. The conductivity mass of grains side by side is their harmonic mean, 0.718 mₑ. The Fermi level lies 0.130 eV from the edge, inside the gap, where one parabolic band of free electrons would hold 1.65×10¹⁷ per cm³. The density-of-states mass is therefore (1.00×10¹⁷/1.65×10¹⁷)^(2/3) = 0.715 mₑ.

With four different tenths of the k-points left out of the fit, though never the two at the edges, the conductivity mass is 0.7164, 0.7148, 0.7173 and 0.7170. Its largest change, 0.0032 mₑ, is taken as the error from the sampling. BoltzTraP2's four fits and sums, for both carriers, took 15 s on 4 CPUs (AMD EPYC).

Hotter carriers reach further from the edge, where a band is no longer a parabola and other valleys begin:

| Carriers | T (K) | Lightest | Middle | Heaviest | Conductivity mass | Density-of-states mass |
| --- | --- | --- | --- | --- | --- | --- |
| holes | 300 | 1.59 | 2.44 | over 30 | 2.89 | 5.30 |
| holes | 600 | 2.19 | 3.06 | over 30 | 3.82 | 4.80 |
| holes | 900 | 3.02 | 4.05 | over 30 | 5.18 | 4.60 |
| electrons | 300 | 0.575 | 0.675 | 1.04 | 0.718 | 0.715 |
| electrons | 600 | 0.590 | 0.700 | 1.29 | 0.770 | 0.741 |
| electrons | 900 | 0.610 | 0.717 | 1.66 | 0.826 | 0.757 |

### The undoped crystal

A band holds carriers as N = 2(m kT/2πħ²)^(3/2) levels at its edge would, with m the density-of-states mass above. Heat then excites nᵢ = √(N_c N_v) exp(−E_g/2kT) of each kind. The gap is 1.571 + 2.977 = 4.548 eV, with the correction from the dielectric-dependent hybrid of r²SCAN, and is kept at its value for atoms at rest. Hybrids differ in how much exact exchange they mix in, and so in the gap. In the calculation of this polymorph's optics, HSE06 widens it by 2.735 − 1.528 = 1.207 eV. That would multiply nᵢ at 300 K by exp((2.977 − 1.207) eV/2kT), which is about 7.4×10¹⁴, and shows how uncertain nᵢ is.

| T (K) | N_c (per cm³) | N_v (per cm³) | E_g/2kT | nᵢ (per cm³) | Fermi level above the valence top (eV) |
| --- | --- | --- | --- | --- | --- |
| 300 | 1.52×10¹⁹ | 3.07×10²⁰ | 87.95 | 4.32×10⁻¹⁹ | 2.313 |
| 600 | 4.52×10¹⁹ | 7.45×10²⁰ | 43.98 | 14.6 | 2.346 |
| 900 | 8.58×10¹⁹ | 1.29×10²¹ | 29.32 | 6.15×10⁷ | 2.379 |

### The Hall effect

With one kind of carrier alone, a Hall measurement gives n/r in place of the carriers' density n. With one time between collisions, the factor r is 1 for a single parabolic band, and departs from it where bands are warped or where light and heavy carriers conduct together. The sums were taken on a mesh of 75×63×45. For each carrier, S is the sum of v²(−∂f/∂E) along an axis, in 1/mₑ, and A is that of the slopes times the band's curvature in the plane of two axes, in 1/mₑ². For a field along axis 3, r₃ = A₁₂/(S₁S₂), and likewise for the others. None is given where the carriers would have to move along an axis with a mass over 3, since they would hop. A time that changes with energy would raise r. The fit and these sums took 7 s on 16 CPUs (AMD EPYC).

For holes, axes 1, 2 and 3 lie along [0 1 0], [1 0 0] and [0 −1 −2].

| T (K) | Per cm³ | S₁ | S₂ | S₃ | A₂₃ | A₁₃ | A₁₂ | r₃ |
| --- | --- | --- | --- | --- | --- | --- | --- | --- |
| 300 | 10¹⁷ | 0.6298 | 0.4092 | 6.077×10⁻⁴ | 3.175×10⁻⁵ | −1.564×10⁻⁴ | 0.2497 | 0.97 |
| 300 | 10¹⁹ | 0.6286 | 0.4090 | 6.108×10⁻⁴ | 3.204×10⁻⁵ | −1.604×10⁻⁴ | 0.2492 | 0.97 |
| 300 | 10²⁰ | 0.6184 | 0.4073 | 6.403×10⁻⁴ | 3.595×10⁻⁵ | −1.976×10⁻⁴ | 0.2448 | 0.97 |
| 600 | 10¹⁷ | 0.4565 | 0.3272 | 0.001061 | 1.683×10⁻⁴ | 8.886×10⁻⁵ | 0.1695 | 1.13 |
| 600 | 10¹⁹ | 0.4556 | 0.3267 | 0.001064 | 1.690×10⁻⁴ | 9.021×10⁻⁵ | 0.1691 | 1.14 |
| 600 | 10²⁰ | 0.4470 | 0.3226 | 0.001086 | 1.759×10⁻⁴ | 1.036×10⁻⁴ | 0.1651 | 1.14 |
| 900 | 10¹⁷ | 0.3313 | 0.2468 | 0.001157 | 2.331×10⁻⁴ | 4.454×10⁻⁴ | 0.1090 | 1.33 |
| 900 | 10¹⁹ | 0.3307 | 0.2465 | 0.001158 | 2.335×10⁻⁴ | 4.472×10⁻⁴ | 0.1087 | 1.33 |
| 900 | 10²⁰ | 0.3249 | 0.2429 | 0.001166 | 2.372×10⁻⁴ | 4.635×10⁻⁴ | 0.1059 | 1.34 |

For electrons, axes 1, 2 and 3 lie along [1 0 0], (0.97, 0.00, −0.25) and [0 −1 −1].

| T (K) | Per cm³ | S₁ | S₂ | S₃ | A₂₃ | A₁₃ | A₁₂ | r₁ | r₂ | r₃ |
| --- | --- | --- | --- | --- | --- | --- | --- | --- | --- | --- |
| 300 | 10¹⁷ | 1.738 | 1.482 | 0.9579 | 1.423 | 1.665 | 2.575 | 1.00 | 1.00 | 1.00 |
| 300 | 10¹⁹ | 1.733 | 1.478 | 0.9444 | 1.399 | 1.637 | 2.561 | 1.00 | 1.00 | 1.00 |
| 300 | 10²⁰ | 1.715 | 1.437 | 0.8047 | 1.164 | 1.381 | 2.464 | 1.01 | 1.00 | 1.00 |
| 600 | 10¹⁷ | 1.694 | 1.424 | 0.7788 | 1.126 | 1.329 | 2.413 | 1.02 | 1.01 | 1.00 |
| 600 | 10¹⁹ | 1.691 | 1.420 | 0.7657 | 1.104 | 1.304 | 2.401 | 1.02 | 1.01 | 1.00 |
| 600 | 10²⁰ | 1.659 | 1.379 | 0.6462 | 0.9071 | 1.082 | 2.287 | 1.03 | 1.01 | 1.00 |
| 900 | 10¹⁷ | 1.638 | 1.378 | 0.6176 | 0.8710 | 1.032 | 2.256 | 1.04 | 1.02 | 1.00 |
| 900 | 10¹⁹ | 1.635 | 1.375 | 0.6078 | 0.8554 | 1.014 | 2.246 | 1.04 | 1.02 | 1.00 |
| 900 | 10²⁰ | 1.606 | 1.350 | 0.5238 | 0.7225 | 0.8595 | 2.163 | 1.05 | 1.02 | 1.00 |

### Limits

A mass's error bar is its largest change when a tenth of the k-points is left out of the fit. That covers the sampling alone, and not the functional or the model. Along [0 −1 −2] the holes' mass is over 3, so their motion that way would be by hopping, and band transport's values along it aren't to be believed. Two of the holes' bands meet within 0.1 eV of the edge. The series rounds such a crossing, which can move the mass by more than its error bar. Spin–orbit coupling is left out of S2, though heavy elements make up much of a band edge in the run that relaxed the cell, so that side's mass is uncertain. No Boltzmann mobility is given. It would need the static permittivity and the elastic constants of this cell from DFT. Whether the crystal can be doped is a question for its defects.

## Thermoelectric transport in Ag4B2OF8 (S2)

The bands are VASP's, in r²SCAN, with a Hubbard U where the polymorph has one.

The values are those of state S2, which stands for the polymorph. The bands, and any rates of scattering, are those of the calculation of the carriers.

### From the bands alone

The Seebeck coefficient S is the mean entropy that a carrier takes with it, over its charge. It depends on how the time between collisions changes with energy, and not on its size, so with few carriers, all of one kind, the bands nearly settle it. Rigid bands are filled to each doping. Two simple models show how much it hangs on the scattering: one time for all carriers, and a rate in proportion to the density of states, as sound waves give. σ/τ is the conductivity for each second of that one time. A mean S is tr(σS)/tr σ, in which each direction counts by its conductivity, so off-diagonal terms can put it outside the three entries shown. The second model's rate can turn the sign of S, which is that model's doing and no prediction. Where heat excites about as many carriers as the doping gives, electrons and holes cancel in S, which then hangs on the gap and on the ratio of their times.

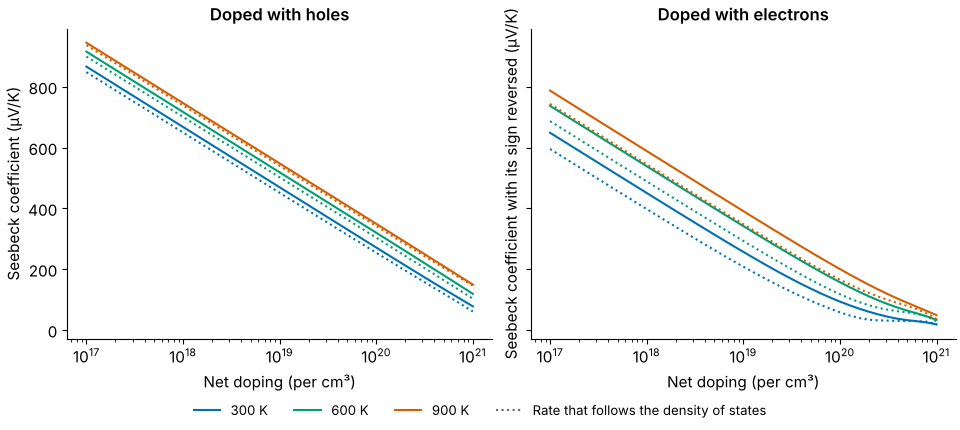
The Seebeck coefficient of Ag4B2OF8 (S2) from its bands alone, for grains side by side. Solid lines give every carrier the same time between collisions, and dotted ones a rate of scattering in proportion to the density of states.

With holes, BoltzTraP2's sums give the following, with S in μV/K:

| T (K) | Net doping per cm³ | Fermi level into the band (eV) | S xx | S yy | S zz | Mean S | Mean S in the second model | σ/τ (S/(m s)) |
| --- | --- | --- | --- | --- | --- | --- | --- | --- |
| 300 | 10¹⁷ | −0.208 | +861 | +873 | +957 | +866 | +848 | 9.76×10¹⁴ |
| 300 | 3×10¹⁷ | −0.179 | +767 | +779 | +863 | +771 | +753 | 2.93×10¹⁵ |
| 300 | 10¹⁸ | −0.148 | +663 | +675 | +759 | +668 | +649 | 9.76×10¹⁵ |
| 300 | 3×10¹⁸ | −0.120 | +568 | +580 | +664 | +573 | +555 | 2.93×10¹⁶ |
| 300 | 10¹⁹ | −0.088 | +464 | +477 | +561 | +469 | +451 | 9.75×10¹⁶ |
| 300 | 3×10¹⁹ | −0.059 | +370 | +382 | +466 | +375 | +357 | 2.92×10¹⁷ |
| 300 | 10²⁰ | −0.025 | +266 | +278 | +363 | +271 | +254 | 9.64×10¹⁷ |
| 300 | 3×10²⁰ | +0.011 | +172 | +185 | +270 | +177 | +162 | 2.81×10¹⁸ |
| 300 | 10²¹ | +0.070 | +72 | +85 | +175 | +78 | +61 | 8.32×10¹⁸ |
| 600 | 10¹⁷ | −0.461 | +911 | +921 | +1014 | +915 | +899 | 7.37×10¹⁴ |
| 600 | 3×10¹⁷ | −0.404 | +816 | +826 | +919 | +821 | +804 | 2.21×10¹⁵ |
| 600 | 10¹⁸ | −0.342 | +712 | +723 | +816 | +717 | +701 | 7.37×10¹⁵ |
| 600 | 3×10¹⁸ | −0.285 | +618 | +628 | +721 | +622 | +606 | 2.21×10¹⁶ |
| 600 | 10¹⁹ | −0.223 | +514 | +524 | +617 | +518 | +502 | 7.36×10¹⁶ |
| 600 | 3×10¹⁹ | −0.165 | +419 | +429 | +522 | +424 | +407 | 2.20×10¹⁷ |
| 600 | 10²⁰ | −0.101 | +315 | +325 | +418 | +320 | +303 | 7.24×10¹⁷ |
| 600 | 3×10²⁰ | −0.038 | +220 | +230 | +321 | +224 | +208 | 2.09×10¹⁸ |
| 600 | 10²¹ | +0.044 | +115 | +123 | +208 | +119 | +103 | 5.98×10¹⁸ |
| 900 | 10¹⁷ | −0.734 | +942 | +948 | +1011 | +945 | +937 | 5.44×10¹⁴ |
| 900 | 3×10¹⁷ | −0.649 | +847 | +853 | +916 | +850 | +842 | 1.63×10¹⁵ |
| 900 | 10¹⁸ | −0.555 | +743 | +750 | +812 | +746 | +738 | 5.44×10¹⁵ |
| 900 | 3×10¹⁸ | −0.470 | +649 | +655 | +717 | +651 | +643 | 1.63×10¹⁶ |
| 900 | 10¹⁹ | −0.377 | +545 | +551 | +614 | +548 | +540 | 5.43×10¹⁶ |
| 900 | 3×10¹⁹ | −0.291 | +450 | +456 | +519 | +453 | +445 | 1.62×10¹⁷ |
| 900 | 10²⁰ | −0.196 | +346 | +352 | +414 | +349 | +341 | 5.34×10¹⁷ |
| 900 | 3×10²⁰ | −0.106 | +251 | +257 | +317 | +254 | +247 | 1.55×10¹⁸ |
| 900 | 10²¹ | +0.004 | +147 | +151 | +204 | +149 | +146 | 4.50×10¹⁸ |

With four different tenths of the k-points left out of the fit, the mean S at 300 K and 10¹⁹ holes per cm³ is +469.3, +468.9, +469.2 and +467.8.

With electrons, BoltzTraP2's sums give the following, with S in μV/K:

| T (K) | Net doping per cm³ | Fermi level into the band (eV) | S xx | S yy | S zz | Mean S | Mean S in the second model | σ/τ (S/(m s)) |
| --- | --- | --- | --- | --- | --- | --- | --- | --- |
| 300 | 10¹⁷ | −0.130 | −652 | −652 | −639 | −649 | −595 | 3.93×10¹⁵ |
| 300 | 3×10¹⁷ | −0.101 | −557 | −557 | −544 | −554 | −501 | 1.18×10¹⁶ |
| 300 | 10¹⁸ | −0.070 | −454 | −454 | −441 | −451 | −398 | 3.92×10¹⁶ |
| 300 | 3×10¹⁸ | −0.040 | −360 | −360 | −347 | −357 | −305 | 1.18×10¹⁷ |
| 300 | 10¹⁹ | −0.005 | −260 | −260 | −246 | −257 | −208 | 3.90×10¹⁷ |
| 300 | 3×10¹⁹ | +0.035 | −175 | −176 | −159 | −172 | −129 | 1.16×10¹⁸ |
| 300 | 10²⁰ | +0.100 | −98 | −100 | −73 | −93 | −58 | 3.72×10¹⁸ |
| 300 | 3×10²⁰ | +0.206 | −53 | −49 | −6 | −45 | −31 | 9.56×10¹⁸ |
| 300 | 10²¹ | +0.483 | −16 | −22 | +11 | −18 | −19 | 2.86×10¹⁹ |
| 600 | 10¹⁷ | −0.316 | −746 | −744 | −705 | −737 | −687 | 3.66×10¹⁵ |
| 600 | 3×10¹⁷ | −0.259 | −651 | −650 | −611 | −642 | −592 | 1.10×10¹⁶ |
| 600 | 10¹⁸ | −0.197 | −548 | −546 | −507 | −539 | −489 | 3.66×10¹⁶ |
| 600 | 3×10¹⁸ | −0.139 | −453 | −452 | −412 | −444 | −395 | 1.10×10¹⁷ |
| 600 | 10¹⁹ | −0.074 | −351 | −349 | −309 | −342 | −293 | 3.64×10¹⁷ |
| 600 | 3×10¹⁹ | −0.010 | −260 | −258 | −215 | −250 | −204 | 1.08×10¹⁸ |
| 600 | 10²⁰ | +0.077 | −168 | −165 | −115 | −157 | −118 | 3.46×10¹⁸ |
| 600 | 3×10²⁰ | +0.197 | −100 | −91 | −28 | −87 | −68 | 9.33×10¹⁸ |
| 600 | 10²¹ | +0.483 | −26 | −42 | +7 | −33 | −28 | 2.81×10¹⁹ |
| 900 | 10¹⁷ | −0.524 | −799 | −795 | −738 | −787 | −743 | 3.41×10¹⁵ |
| 900 | 3×10¹⁷ | −0.439 | −705 | −700 | −643 | −692 | −649 | 1.02×10¹⁶ |
| 900 | 10¹⁸ | −0.345 | −601 | −597 | −539 | −589 | −545 | 3.41×10¹⁶ |
| 900 | 3×10¹⁸ | −0.259 | −507 | −502 | −445 | −494 | −451 | 1.02×10¹⁷ |
| 900 | 10¹⁹ | −0.164 | −404 | −399 | −341 | −391 | −348 | 3.40×10¹⁷ |
| 900 | 3×10¹⁹ | −0.073 | −311 | −306 | −246 | −298 | −257 | 1.01×10¹⁸ |
| 900 | 10²⁰ | +0.041 | −213 | −208 | −143 | −200 | −165 | 3.27×10¹⁸ |
| 900 | 3×10²⁰ | +0.182 | −132 | −126 | −51 | −121 | −101 | 9.12×10¹⁸ |
| 900 | 10²¹ | +0.479 | −38 | −60 | −23 | −49 | −36 | 2.75×10¹⁹ |

With four different tenths of the k-points left out of the fit, the mean S at 300 K and 10¹⁹ electrons per cm³ is −256.6, −256.2, −256.7 and −256.3.

### Limits

The error bar on a Seebeck coefficient from the bands alone is its largest change when a tenth of the k-points is left out of the fit. That covers the sampling alone, and not the functional or the model. Along [0 −1 −2] the holes' mass is over 3, so their motion that way would be by hopping, and band transport's values along it aren't to be believed. Two of the holes' bands meet within 0.1 eV of the edge. The series rounds such a crossing, which can move the mass by more than its error bar. Spin–orbit coupling is left out of S2, though heavy elements make up much of a band edge in the run that relaxed the cell, so that side's mass is uncertain. No power factor is given. It would need the static permittivity and the elastic constants of this cell from DFT. The bands are taken as rigid, and as they are at 0 K. Whether the crystal can be doped so far, or survives these temperatures, isn't decided here.
